# Simulated properties of CsPoF3, polymorph S58

The nominal charges in CsPoF3 are Cs +1, Po +2 and F -1. A structure search gave the polymorphs and their orderings their names. PET-MAD and PET-OMat are open learned potentials, and are named wherever they're used. Our DFT code, like VASP, is a plane-wave DFT code. These logs supplement a report on the compound, whose other calculations supply the inputs that aren't derived here.

S58, an ordered state, as partly relaxed in r²SCAN+rVV10 with no U, in fractional coordinates:
P1; a 4.367, b 6.618, c 15.694, α 82.1, β 89.3, γ 89.8
Cs 0.557 0.617 0.058
Cs 0.558 0.023 0.422
Cs 0.115 0.456 0.573
Cs 0.131 0.106 0.171
Po 0.913 0.151 0.920
Po 0.096 0.795 0.785
Po 0.604 0.924 0.658
Po 0.765 0.559 0.312
F 0.617 0.162 0.023
F 0.084 0.336 0.361
F 0.064 0.911 0.014
F 0.624 0.511 0.451
F 0.625 0.850 0.244
F 0.624 0.316 0.242
F 0.580 0.934 0.903
F 0.582 0.339 0.856
F 0.085 0.746 0.362
F 0.081 0.592 0.211
F 0.076 0.014 0.554
F 0.070 0.401 0.981
Cs has 3 or 10 F at 2.88–3.50 Å (uncounted ones from 3.54); Po has 2 to 6 F at 2.06–3.12 Å.
By those neighbours, the Cs polyhedra share corners, edges and faces with one another and form sheets; the Po polyhedra share corners with one another and form isolated groups and chains. All the bonds between cations and anions together form sheets.

A calculation below may use another cell or other axes, or relax the structure again.

## Charges and bonding of CsPoF3 in polymorph S58

It is one ordered structure, in space group P1.

Bader's analysis divides space at the surfaces across which the electron density has no gradient, so that each nucleus has a basin. The basins were found in the density of all electrons, rebuilt from the projector-augmented waves, with the weights of Yu and Trinkle in critic2. The smooth valence density was then added up in them, since a grid can't resolve the cusps at the nuclei.

The cell has 20 atoms, and these vectors in Å, which fix the axes x, y and z and all fractional coordinates: a₁ = (4.3666, 0.0150, -0.0069); a₂ = (0.0055, 6.6158, -0.1823); a₃ = (-0.1537, -1.7381, 15.5969). The density is that of r²SCAN+rVV10 in VASP at 600 eV, on a 5×4×2 mesh of k-points, and is tabulated on a grid of 64×96×240 points.

```
       N       E                     dE             d eps       ncg     rms          rms(c)
DAV:   1    -0.422076699930E+03   -0.42208E+03   -0.39998E+00  6640   0.210E+01    0.257E+00
DAV:   2    -0.422100247162E+03   -0.23547E-01   -0.53000E-01  9032   0.662E+00    0.206E+00
DAV:   3    -0.422091244438E+03    0.90027E-02   -0.43331E-02  9440   0.209E+00    0.115E+00
DAV:   4    -0.422089761580E+03    0.14829E-02   -0.19452E-02  9120   0.976E-01    0.273E-01
DAV:   5    -0.422089478240E+03    0.28334E-03   -0.45583E-03  9064   0.698E-01    0.189E-01
DAV:   6    -0.422089453732E+03    0.24508E-04   -0.78088E-04  8824   0.197E-01    0.111E-01
DAV:   7    -0.422089312558E+03    0.14117E-03   -0.31471E-04  8464   0.207E-01    0.264E-02
DAV:   8    -0.422089299297E+03    0.13261E-04   -0.14497E-04  8152   0.779E-02    0.149E-02
DAV:   9    -0.422089291278E+03    0.80181E-05   -0.85845E-06  3776   0.468E-02    0.800E-03
DAV:  10    -0.422089287843E+03    0.34351E-05   -0.22092E-05  4896   0.338E-02
   1 F= -.42208929E+03 E0= -.42208929E+03  d E =-.540569E-56
```

This is critic2's table, with the atoms in order of atomic number. Volumes are in bohr³, each of 0.14818 Å³. The last column has the valence electrons in each basin, and the columns cp, ncp and mult, which label the sites, aren't used. Nor are Pop and Lap, the sums of the whole density and its Laplacian, which the cusps spoil.

```
* Integrated atomic properties
# Integrable properties 1 to 4
# Id   cp   ncp   Name  Z   mult     Volume            Pop             Lap          electrons
  1    1    1      F    9   --   9.54215515E+01  9.63097789E+00  3.31684975E-01  7.72162886E+00
  2    2    2      F    9   --   1.01703379E+02  9.69872475E+00 -4.57555958E-02  7.75027100E+00
  3    3    3      F    9   --   9.70410151E+01  9.71363898E+00  2.43905731E-01  7.75833328E+00
  4    4    4      F    9   --   1.08387004E+02  9.89853615E+00 -1.38988992E+00  7.80401923E+00
  5    5    5      F    9   --   1.00664971E+02  9.73813310E+00  4.34681725E-01  7.77833295E+00
  6    6    6      F    9   --   9.81702439E+01  9.80302289E+00  6.22104358E-02  7.78261431E+00
  7    7    7      F    9   --   9.74875603E+01  9.73252801E+00  4.93762920E-01  7.75862790E+00
  8    8    8      F    9   --   1.38487005E+02  9.67460619E+00  6.88502627E-02  7.74102945E+00
  9    9    9      F    9   --   1.04020695E+02  9.69819500E+00 -3.74374849E-01  7.75274119E+00
  10   10   10     F    9   --   1.01339344E+02  9.73810089E+00  3.96271303E-01  7.74205248E+00
  11   11   11     F    9   --   1.13485994E+02  9.86486955E+00  3.09513429E-01  7.83753665E+00
  12   12   12     F    9   --   1.07265521E+02  9.67284632E+00 -2.01219718E-02  7.76663399E+00
  13   13   13     Cs   55  --   2.24993601E+02  5.27234488E+01 -1.00026571E+00  8.06598246E+00
  14   14   14     Cs   55  --   2.23019944E+02  5.24798781E+01  4.68916246E-01  8.09233760E+00
  15   15   15     Cs   55  --   2.73182767E+02  5.19196631E+01 -1.47998015E-02  8.13361706E+00
  16   16   16     Cs   55  --   2.18388731E+02  5.28364978E+01 -1.43925928E-01  8.06874302E+00
  17   17   17     Po   84  --   1.26072837E+02  7.48246326E+01  1.10841562E-01  1.53963342E+01
  18   18   18     Po   84  --   3.06573980E+02  7.98653047E+01 -3.04026405E-01  1.79930571E+01
  19   19   19     Po   84  --   2.93306227E+02  8.02041065E+01 -6.91301483E-01  1.78055246E+01
  20   20   20     Po   84  --   1.02209517E+02  8.33410296E+01  1.06382308E+00  1.52505843E+01
------------------------------------------------------------------------------------------------
  Sum                            3.03122189E+03  6.45058741E+02  5.28910249E-12  1.92000002E+02
```

critic2 took 5.7 s, reading the grids included, with 16 threads (AMD EPYC).

The basins hold 192.000 of the cell's 192 valence electrons, and fill 449.18 of its 449.18 Å³. An atom's charge is the valence count that the calculation gives it, less the electrons N in its basin. Its radius is that of a sphere of the basin's volume.

| Site | Atoms | Fractional position | Valence | N | Charge (e) | Volume (Å³) | Radius (Å) |
| --- | --- | --- | --- | --- | --- | --- | --- |
| Cs1 | 1 | 0.443 0.383 0.058 | 9 | 8.066 | +0.934 | 33.34 | 2.00 |
| Cs2 | 1 | 0.442 0.977 0.422 | 9 | 8.092 | +0.908 | 33.05 | 1.99 |
| Cs3 | 1 | 0.885 0.544 0.573 | 9 | 8.134 | +0.866 | 40.48 | 2.13 |
| Cs4 | 1 | 0.869 0.894 0.171 | 9 | 8.069 | +0.931 | 32.36 | 1.98 |
| Po1 | 1 | 0.087 0.849 0.920 | 18 | 15.396 | +2.604 | 18.68 | 1.65 |
| Po2 | 1 | 0.904 0.205 0.785 | 18 | 17.993 | +0.007 | 45.43 | 2.21 |
| Po3 | 1 | 0.396 0.076 0.658 | 18 | 17.805 | +0.195 | 43.46 | 2.18 |
| Po4 | 1 | 0.235 0.441 0.312 | 18 | 15.251 | +2.749 | 15.15 | 1.53 |
| F1 | 1 | 0.383 0.838 0.023 | 7 | 7.722 | -0.722 | 14.14 | 1.50 |
| F2 | 1 | 0.916 0.664 0.361 | 7 | 7.750 | -0.750 | 15.07 | 1.53 |
| F3 | 1 | 0.936 0.089 0.014 | 7 | 7.758 | -0.758 | 14.38 | 1.51 |
| F4 | 1 | 0.376 0.489 0.451 | 7 | 7.804 | -0.804 | 16.06 | 1.57 |
| F5 | 1 | 0.375 0.150 0.244 | 7 | 7.778 | -0.778 | 14.92 | 1.53 |
| F6 | 1 | 0.376 0.684 0.242 | 7 | 7.783 | -0.783 | 14.55 | 1.51 |
| F7 | 1 | 0.420 0.066 0.903 | 7 | 7.759 | -0.759 | 14.45 | 1.51 |
| F8 | 1 | 0.418 0.661 0.856 | 7 | 7.741 | -0.741 | 20.52 | 1.70 |
| F9 | 1 | 0.915 0.254 0.362 | 7 | 7.753 | -0.753 | 15.41 | 1.54 |
| F10 | 1 | 0.919 0.408 0.211 | 7 | 7.742 | -0.742 | 15.02 | 1.53 |
| F11 | 1 | 0.924 0.986 0.554 | 7 | 7.838 | -0.838 | 16.82 | 1.59 |
| F12 | 1 | 0.930 0.599 0.981 | 7 | 7.767 | -0.767 | 15.90 | 1.56 |

For an error bar the charges were found again in r²SCAN with lighter settings: 500 eV, a 3×2×1 mesh, a grid of 54×80×192 points and no rVV10.

```
* Integrated atomic properties
# Integrable properties 1 to 4
# Id   cp   ncp   Name  Z   mult     Volume            Pop             Lap          electrons
  1    1    1      F    9   --   9.55180222E+01  9.69124566E+00  2.01554833E-02  7.72124190E+00
  2    2    2      F    9   --   1.01616434E+02  9.68232952E+00 -7.47099892E-02  7.75072329E+00
  3    3    3      F    9   --   9.71014841E+01  9.66826360E+00 -2.90533529E-01  7.75810926E+00
  4    4    4      F    9   --   1.08409842E+02  9.73346350E+00 -2.22886425E-01  7.80465813E+00
  5    5    5      F    9   --   1.00653655E+02  9.84369213E+00  1.88914132E+00  7.77860562E+00
  6    6    6      F    9   --   9.81393422E+01  9.65664662E+00 -1.83369919E-01  7.78283292E+00
  7    7    7      F    9   --   9.71303079E+01  9.63464957E+00  8.94436520E-01  7.75750139E+00
  8    8    8      F    9   --   1.38286236E+02  9.66888107E+00 -2.17581902E-01  7.74054324E+00
  9    9    9      F    9   --   1.04097903E+02  9.59962431E+00  1.77041473E-01  7.75359597E+00
  10   10   10     F    9   --   1.01587989E+02  9.59947270E+00  2.57711023E-02  7.74336236E+00
  11   11   11     F    9   --   1.13325881E+02  9.88075407E+00 -1.76371675E-01  7.83676413E+00
  12   12   12     F    9   --   1.07195282E+02  9.72481532E+00  8.79034696E-02  7.76714592E+00
  13   13   13     Cs   55  --   2.25191210E+02  5.34209780E+01  8.20815596E-03  8.06748826E+00
  14   14   14     Cs   55  --   2.23100610E+02  6.62655279E+01 -2.70654064E+00  8.09167953E+00
  15   15   15     Cs   55  --   2.73326211E+02  5.22431253E+01 -9.67977576E-02  8.13277774E+00
  16   16   16     Cs   55  --   2.18170903E+02  5.22729747E+01 -7.89097259E-02  8.06876416E+00
  17   17   17     Po   84  --   1.26320610E+02  7.85612151E+01 -3.75616774E-02  1.53942422E+01
  18   18   18     Po   84  --   3.05857241E+02  7.68889751E+01 -4.03767448E-01  1.79937876E+01
  19   19   19     Po   84  --   2.93933919E+02  7.72933197E+01  4.83133433E-01  1.78083623E+01
  20   20   20     Po   84  --   1.02258803E+02  7.85802928E+01  9.03239733E-01  1.52477993E+01
------------------------------------------------------------------------------------------------
  Sum                            3.03122189E+03  6.51910247E+02 -1.54064539E-11  1.91999985E+02
```

critic2 took 2.6 s, reading the grids included, with 16 threads (Intel(R) Xeon(R) Processor).

Then they were found with those settings in the hybrid HSE06.

```
       N       E                     dE             d eps       ncg     rms          rms(c)
DAV:   1    -0.109465497329E+03   -0.10947E+03   -0.24644E+00  1176   0.979E+00    0.233E+01
DAV:   2    -0.109499736927E+03   -0.34240E-01   -0.24061E-01  1580   0.338E+00    0.201E+01
DAV:   3    -0.109498587568E+03    0.11494E-02   -0.11772E-02  1236   0.801E-01    0.163E+01
DAV:   4    -0.109497050584E+03    0.15370E-02   -0.12790E-03   680   0.350E-01    0.125E+01
DAV:   5    -0.109496316831E+03    0.73375E-03   -0.11154E-03   644   0.298E-01    0.959E+00
DAV:   6    -0.109496045041E+03    0.27179E-03   -0.13525E-03   596   0.278E-01    0.732E+00
DAV:   7    -0.109495956615E+03    0.88426E-04   -0.68246E-04   524   0.228E-01    0.557E+00
DAV:   8    -0.109495926008E+03    0.30607E-04   -0.39637E-04   480   0.218E-01    0.424E+00
DAV:   9    -0.109495928918E+03   -0.29102E-05   -0.35170E-04   480   0.183E-01    0.325E+00
DAV:  10    -0.109495945726E+03   -0.16808E-04   -0.27901E-04   480   0.181E-01    0.249E+00
DAV:  11    -0.109495966646E+03   -0.20921E-04   -0.23199E-04   480   0.147E-01    0.192E+00
DAV:  12    -0.109495985774E+03   -0.19128E-04   -0.17706E-04   480   0.145E-01    0.148E+00
DAV:  13    -0.109496001858E+03   -0.16084E-04   -0.13941E-04   480   0.114E-01    0.115E+00
DAV:  14    -0.109496014288E+03   -0.12430E-04   -0.10448E-04   480   0.109E-01
   1 F= -.10949601E+03 E0= -.10949601E+03  d E =-.924883-135
```

```
* Integrated atomic properties
# Integrable properties 1 to 4
# Id   cp   ncp   Name  Z   mult     Volume            Pop             Lap          electrons
  1    1    1      F    9   --   9.57809809E+01  9.69962743E+00  2.32859410E-02  7.72968222E+00
  2    2    2      F    9   --   1.01954201E+02  9.69277925E+00 -4.91598729E-02  7.76068564E+00
  3    3    3      F    9   --   9.74103644E+01  9.67999239E+00 -2.78876942E-01  7.76982012E+00
  4    4    4      F    9   --   1.08803070E+02  9.74681331E+00  2.15902775E-01  7.81753101E+00
  5    5    5      F    9   --   1.01052837E+02  9.85686242E+00  1.85023292E+00  7.79123400E+00
  6    6    6      F    9   --   9.85176672E+01  9.66968957E+00 -1.90803087E-01  7.79527452E+00
  7    7    7      F    9   --   9.73686737E+01  9.64803859E+00  9.30089137E-01  7.77094967E+00
  8    8    8      F    9   --   1.39021777E+02  9.68234160E+00 -2.25456605E-01  7.75468735E+00
  9    9    9      F    9   --   1.04439948E+02  9.61013623E+00  2.26918683E-01  7.76358743E+00
  10   10   10     F    9   --   1.01905762E+02  9.60927863E+00  2.55918897E-02  7.75267845E+00
  11   11   11     F    9   --   1.13859771E+02  9.90297304E+00 -1.74544541E-01  7.85846496E+00
  12   12   12     F    9   --   1.07595051E+02  9.73761865E+00  8.99601045E-02  7.78006136E+00
  13   13   13     Cs   55  --   2.24687874E+02  5.34135859E+01 -2.12123706E-03  8.06031223E+00
  14   14   14     Cs   55  --   2.22534751E+02  6.62579508E+01 -2.98252364E+00  8.08331832E+00
  15   15   15     Cs   55  --   2.73292155E+02  5.22373463E+01 -1.11298466E-01  8.12753045E+00
  16   16   16     Cs   55  --   2.17633569E+02  5.22652867E+01 -9.60963629E-02  8.06063291E+00
  17   17   17     Po   84  --   1.24574913E+02  7.85049354E+01 -1.71055608E-01  1.53387989E+01
  18   18   18     Po   84  --   3.06313106E+02  7.68936955E+01 -3.68395937E-01  1.79991453E+01
  19   19   19     Po   84  --   2.93451338E+02  7.72755977E+01  4.00775977E-01  1.77917886E+01
  20   20   20     Po   84  --   1.01024078E+02  7.85262753E+01  8.87574870E-01  1.51938018E+01
------------------------------------------------------------------------------------------------
  Sum                            3.03122189E+03  6.51910825E+02 -2.02234895E-11  1.91999985E+02
```

The error bar is the root of the sum of the squares of the two changes in each element's mean. It covers the settings and the choice between these two functionals, and not the choice of how to divide space.

| Element | First run (e) | Lighter settings (e) | HSE06 (e) | ± |
| --- | --- | --- | --- | --- |
| Cs | +0.910 | +0.910 | +0.917 | 0.007 |
| Po | +1.389 | +1.389 | +1.419 | 0.030 |
| F | -0.766 | -0.766 | -0.779 | 0.012 |

Hirshfeld's rule divides space otherwise. It shares the density at each point among the atoms in proportion to their free, neutral densities, and usually gives smaller charges. Here it was applied to the smooth valence density of the first run.

```
* Integrated atomic properties
# Integrable properties 1 to 4
# Id   cp   ncp   Name  Z   mult     Volume            Pop             Lap          electrons
  1    1    1      F    9   --   6.72722583E+01  9.13576574E+00 -2.04906964E+00  7.22405240E+00
  2    2    2      F    9   --   6.91115661E+01  9.19110564E+00 -2.09769695E+00  7.24058586E+00
  3    3    3      F    9   --   6.75461647E+01  9.22571780E+00 -2.05232414E+00  7.26833364E+00
  4    4    4      F    9   --   7.16083918E+01  9.40902386E+00 -2.02569007E+00  7.31317726E+00
  5    5    5      F    9   --   6.84945015E+01  9.23932639E+00 -2.08778140E+00  7.27774093E+00
  6    6    6      F    9   --   6.75238351E+01  9.30112514E+00 -2.09944050E+00  7.27894282E+00
  7    7    7      F    9   --   6.74252606E+01  9.23723292E+00 -2.04172831E+00  7.26116229E+00
  8    8    8      F    9   --   8.82311881E+01  9.21426659E+00 -1.79773551E+00  7.27853490E+00
  9    9    9      F    9   --   6.98433007E+01  9.18885168E+00 -2.09172656E+00  7.24134152E+00
  10   10   10     F    9   --   6.92309223E+01  9.22701709E+00 -2.09964483E+00  7.22882540E+00
  11   11   11     F    9   --   7.35610709E+01  9.40039777E+00 -1.88203528E+00  7.37270436E+00
  12   12   12     F    9   --   7.24586093E+01  9.19272548E+00 -1.97316125E+00  7.28471926E+00
  13   13   13     Cs   55  --   2.90464217E+02  5.33714673E+01  2.95970931E+00  8.71085466E+00
  14   14   14     Cs   55  --   2.84455824E+02  5.30847434E+01  2.62833328E+00  8.69399656E+00
  15   15   15     Cs   55  --   3.61617454E+02  5.25132091E+01  1.99835885E+00  8.72290981E+00
  16   16   16     Cs   55  --   2.75545917E+02  5.34722923E+01  2.97953938E+00  8.70212276E+00
  17   17   17     Po   84  --   2.17216644E+02  7.65222366E+01  6.23816994E+00  1.71071153E+01
  18   18   18     Po   84  --   2.90693975E+02  7.97635858E+01  2.57776216E-01  1.78929482E+01
  19   19   19     Po   84  --   2.73689787E+02  8.02447769E+01  4.85948584E-01  1.78501518E+01
  20   20   20     Po   84  --   1.85230999E+02  8.51238733E+01  6.75019886E+00  1.70497818E+01
------------------------------------------------------------------------------------------------
  Sum                            3.03122189E+03  6.45058741E+02  1.05262465E-10  1.92000002E+02
```

critic2 took 12.6 s, reading the grids included, with 16 threads (AMD EPYC).

| Element | Valence | Mean N | Hirshfeld charge (e) | Bader charge (e) |
| --- | --- | --- | --- | --- |
| Cs | 9 | 8.707 | +0.293 | +0.910 |
| Po | 18 | 17.475 | +0.525 | +1.389 |
| F | 7 | 7.272 | -0.272 | -0.766 |

The nominal charges are oxidation states that were assumed with the composition, and not calculated, so they need not be this structure's. Against them the mean Bader charges are Cs +0.91 for +1 (91%), Po +1.39 for +2 (69%) and F -0.77 for -1 (77%).

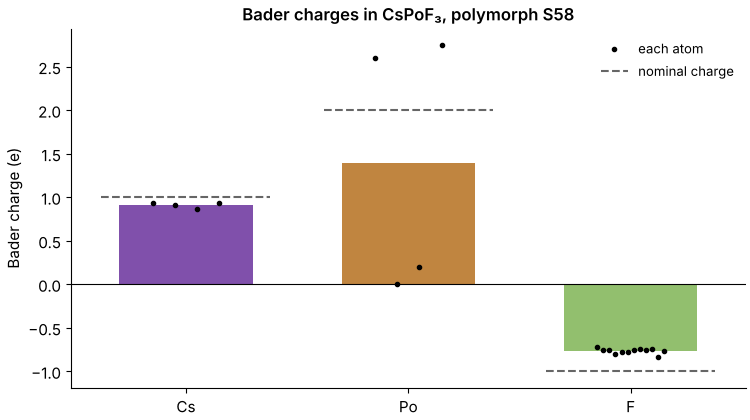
The Bader charge of each atom (dots) and each element's mean (bars), with the assumed nominal charges (dashed).

Neighbours are pairs with no third atom in the sphere that they span, and within 1.2 times either atom's nearest distance, with each distance scaled by the two covalent radii. A contact with under a fifth of the density of the densest one between the same elements is left out, as is one whose line dips twice. Along each pair's straight line the density of all electrons was interpolated, and its least value found. That lies close to the bond critical point of an unbent bond. It is low where closed shells touch, and higher where electrons are shared. Its place divides the distance into two radii.

| Pair | Distance (Å) | In the cell | Least density (e/Å³) | First radius (Å) | Second radius (Å) |
| --- | --- | --- | --- | --- | --- |
| Po1–F1 | 2.056 | 1 | 0.767 | 1.09 | 0.97 |
| Po1–F8 | 2.079 | 1 | 0.728 | 1.10 | 0.98 |
| Po4–F10 | 2.080 | 1 | 0.725 | 1.10 | 0.98 |
| Po1–F7 | 2.092 | 1 | 0.703 | 1.11 | 0.98 |
| Po4–F2 | 2.098 | 1 | 0.695 | 1.11 | 0.99 |
| Po4–F9 | 2.098 | 1 | 0.695 | 1.11 | 0.99 |
| Po1–F3 | 2.122 | 1 | 0.655 | 1.12 | 1.00 |
| Po1–F12 | 2.147 | 1 | 0.625 | 1.14 | 1.01 |
| Po4–F5 | 2.163 | 1 | 0.600 | 1.15 | 1.02 |
| Po4–F6 | 2.165 | 1 | 0.597 | 1.15 | 1.02 |
| Po4–F4 | 2.240 | 1 | 0.506 | 1.21 | 1.03 |
| Po2–Po3 | 2.981 | 1 | 0.362 | 1.49 | 1.49 |
| Po2–Po3 | 3.003 | 1 | 0.351 | 1.53 | 1.47 |
| Po1–Po2 | 3.471 | 1 | 0.160 | 1.63 | 1.84 |
| Cs3–F4 | 2.881 | 1 | 0.127 | 1.61 | 1.27 |
| Cs4–F5 | 2.881 | 1 | 0.123 | 1.61 | 1.27 |
| Cs4–F6 | 2.887 | 1 | 0.122 | 1.62 | 1.27 |
| Cs3–F4 | 2.906 | 1 | 0.118 | 1.63 | 1.28 |
| Cs4–F6 | 2.909 | 1 | 0.120 | 1.63 | 1.28 |
| Cs4–F5 | 2.916 | 1 | 0.117 | 1.63 | 1.28 |
| Cs1–F3 | 2.918 | 1 | 0.113 | 1.63 | 1.28 |
| Cs1–F12 | 2.928 | 1 | 0.110 | 1.64 | 1.29 |
| Cs2–F11 | 2.932 | 1 | 0.117 | 1.64 | 1.29 |
| Cs4–F3 | 2.949 | 1 | 0.111 | 1.65 | 1.30 |
| Cs1–F3 | 2.963 | 1 | 0.106 | 1.66 | 1.30 |
| Cs1–F12 | 2.978 | 1 | 0.104 | 1.67 | 1.31 |
| Cs1–F7 | 2.982 | 1 | 0.100 | 1.67 | 1.31 |
| Cs3–F11 | 2.990 | 1 | 0.106 | 1.64 | 1.35 |
| Cs2–F2 | 2.991 | 1 | 0.095 | 1.67 | 1.32 |
| Cs2–F9 | 3.014 | 1 | 0.090 | 1.69 | 1.33 |
| Cs2–F11 | 3.079 | 1 | 0.088 | 1.72 | 1.35 |
| Cs4–F1 | 3.115 | 1 | 0.072 | 1.78 | 1.34 |
| Cs2–F2 | 3.145 | 1 | 0.076 | 1.76 | 1.38 |
| Cs1–F1 | 3.146 | 1 | 0.072 | 1.76 | 1.38 |
| Cs1–F10 | 3.148 | 1 | 0.068 | 1.76 | 1.39 |
| Cs2–F9 | 3.149 | 1 | 0.076 | 1.76 | 1.39 |
| Cs2–F5 | 3.178 | 1 | 0.072 | 1.78 | 1.40 |
| Cs2–F6 | 3.202 | 1 | 0.068 | 1.79 | 1.41 |
| Cs4–F1 | 3.234 | 1 | 0.062 | 1.81 | 1.42 |
| Cs1–F6 | 3.293 | 1 | 0.058 | 1.84 | 1.45 |
| Cs1–F10 | 3.321 | 1 | 0.053 | 1.86 | 1.46 |
| Cs2–F4 | 3.334 | 1 | 0.054 | 1.83 | 1.50 |
| Cs4–F12 | 3.338 | 1 | 0.052 | 1.87 | 1.47 |
| Cs4–F10 | 3.369 | 1 | 0.046 | 1.89 | 1.48 |
| Cs2–F4 | 3.372 | 1 | 0.050 | 1.85 | 1.52 |
| Cs4–F10 | 3.380 | 1 | 0.044 | 1.89 | 1.49 |
| Cs3–F2 | 3.537 | 1 | 0.032 | 1.95 | 1.59 |
| Cs4–F2 | 3.537 | 1 | 0.034 | 1.95 | 1.59 |
| Cs4–F9 | 3.571 | 1 | 0.031 | 1.96 | 1.61 |
| Cs1–F1 | 3.583 | 1 | 0.030 | 2.01 | 1.58 |
| Cs3–F9 | 3.595 | 1 | 0.029 | 1.98 | 1.62 |
| Cs2–Po3 | 3.686 | 1 | 0.070 | 1.84 | 1.84 |
| Cs3–Po3 | 4.145 | 1 | 0.043 | 1.95 | 2.20 |
| Cs3–Po3 | 4.165 | 1 | 0.041 | 1.96 | 2.21 |
| Cs3–Po2 | 4.252 | 1 | 0.036 | 2.00 | 2.25 |
| Cs1–Cs4 | 4.047 | 1 | 0.029 | 2.02 | 2.02 |
| Cs1–Cs4 | 4.387 | 1 | 0.016 | 2.19 | 2.19 |

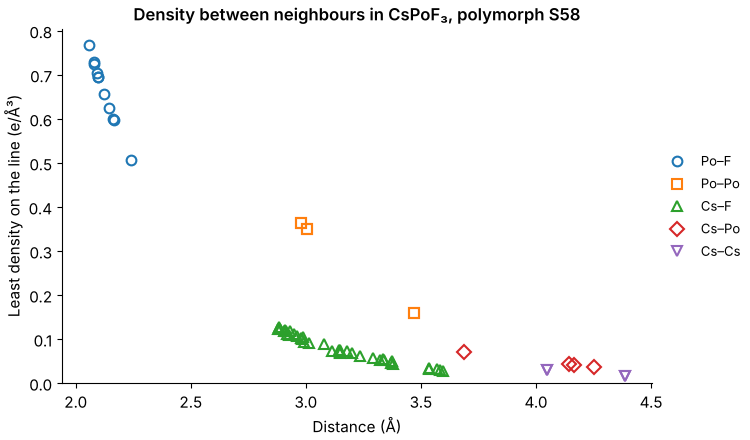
The least electron density on the straight line between each pair of neighbours, against their distance.

This is the density in e/Å³ along the densest contact of each pair of elements, against the share of the way from the first atom to the second.

| Share | Po–F, 2.06 Å | Po–Po, 2.98 Å | Cs–F, 2.88 Å | Cs–Po, 3.69 Å | Cs–Cs, 4.05 Å |
| --- | --- | --- | --- | --- | --- |
| 0.15 | 64 | 20.4 | 20.6 | 6.79 | 4.36 |
| 0.20 | 25.5 | 7.48 | 5.56 | 2.04 | 1.55 |
| 0.25 | 13.3 | 2.68 | 2.19 | 1.06 | 0.793 |
| 0.30 | 6.5 | 1.17 | 1.26 | 0.563 | 0.381 |
| 0.35 | 3.17 | 0.669 | 0.771 | 0.283 | 0.173 |
| 0.40 | 1.68 | 0.471 | 0.456 | 0.144 | 0.0779 |
| 0.45 | 1.04 | 0.387 | 0.266 | 0.0838 | 0.0392 |
| 0.50 | 0.8 | 0.362 | 0.165 | 0.0698 | 0.0291 |
| 0.55 | 0.781 | 0.384 | 0.128 | 0.0886 | 0.0391 |
| 0.60 | 0.936 | 0.465 | 0.149 | 0.144 | 0.0777 |
| 0.65 | 1.32 | 0.662 | 0.245 | 0.26 | 0.173 |
| 0.70 | 2.03 | 1.17 | 0.478 | 0.496 | 0.38 |
| 0.75 | 3.3 | 2.69 | 1.03 | 1.06 | 0.791 |
| 0.80 | 5.43 | 7.5 | 2.31 | 2.88 | 1.55 |
| 0.85 | 8.56 | 20.4 | 5.1 | 10.1 | 4.36 |

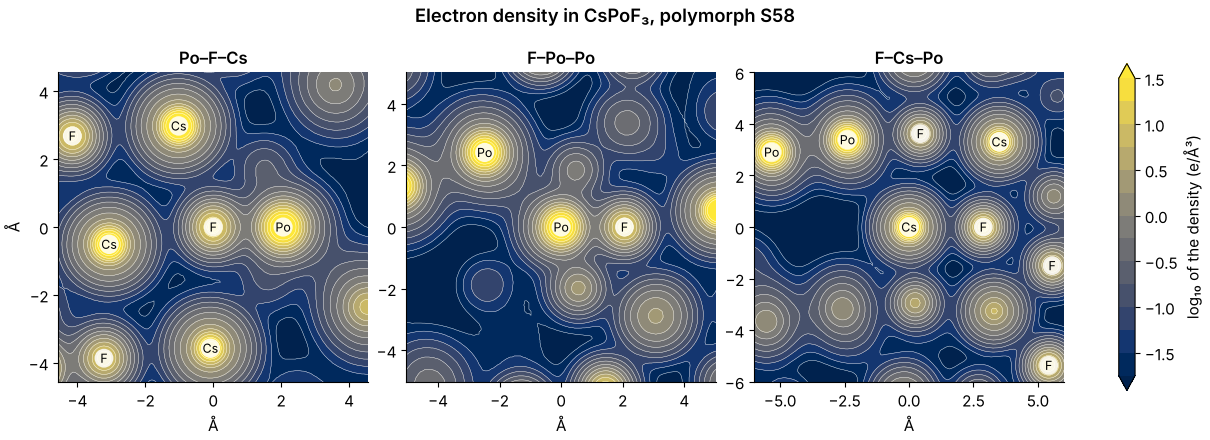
The density of all electrons in planes through Po–F–Cs, F–Po–Po and F–Cs–Po, with contours a quarter of a decade apart. Atoms within 0.35 Å of a plane are labelled.

The electron localisation function, ELF, is near 1 where electrons pair, 0.5 in a uniform gas, and near 0 between closed shells. It was found from the smooth valence orbitals on a grid of 28×40×96 points, so it is only qualitative near a nucleus, and means nothing inside the cores. These are its values along the same lines.

| Share | Po–F | Po–Po | Cs–F | Cs–Po | Cs–Cs |
| --- | --- | --- | --- | --- | --- |
| 0.25 | 0.23 | 0.33 | 0.88 | 0.91 | 0.90 |
| 0.30 | 0.19 | 0.45 | 0.90 | 0.87 | 0.85 |
| 0.35 | 0.27 | 0.45 | 0.88 | 0.73 | 0.72 |
| 0.40 | 0.34 | 0.47 | 0.80 | 0.36 | 0.34 |
| 0.45 | 0.33 | 0.57 | 0.53 | 0.08 | 0.04 |
| 0.50 | 0.29 | 0.62 | 0.16 | 0.05 | 0.01 |
| 0.55 | 0.33 | 0.56 | 0.04 | 0.13 | 0.04 |
| 0.60 | 0.49 | 0.46 | 0.08 | 0.38 | 0.33 |
| 0.65 | 0.68 | 0.44 | 0.31 | 0.52 | 0.72 |
| 0.70 | 0.78 | 0.45 | 0.64 | 0.54 | 0.85 |
| 0.75 | 0.79 | 0.33 | 0.80 | 0.56 | 0.90 |

| Pair | Mean ELF where the density is least |
| --- | --- |
| Po–F | 0.25 |
| Po–Po | 0.51 |
| Cs–F | 0.03 |
| Cs–Po | 0.04 |
| Cs–Cs | 0.01 |

Its maxima above 0.6 that lie over 0.45 Å from every nucleus mark bonding pairs, lone pairs, or the closed outer shell of an anion or a cation. One this close to a heavy atom can lie inside its core. In a void with almost no density the function is unreliable. Those over 0.5 Å beyond the nearest atom's covalent radius aren't listed. This is the highest beside each site.

| Nearest site | ELF | Fractional position | Distance (Å) | Next nearest | Its distance (Å) |
| --- | --- | --- | --- | --- | --- |
| Cs4 | 0.92 | 0.857 0.900 0.229 | 0.91 | F6 | 2.57 |
| Cs1 | 0.92 | 0.429 0.375 0.000 | 0.90 | F7 | 2.37 |
| Cs3 | 0.92 | 0.893 0.575 0.521 | 0.88 | F4 | 2.42 |
| Cs2 | 0.91 | 0.643 0.975 0.406 | 0.91 | F9 | 2.39 |
| Po3 | 0.87 | 0.393 0.825 0.656 | 1.66 | F11 | 2.88 |
| F1 | 0.86 | 0.464 0.900 0.021 | 0.55 | Po1 | 2.26 |
| F10 | 0.85 | 0.929 0.325 0.198 | 0.56 | Po4 | 2.27 |
| F8 | 0.85 | 0.429 0.600 0.875 | 0.54 | Po1 | 2.26 |
| F12 | 0.85 | 0.821 0.575 0.969 | 0.53 | Po1 | 2.38 |
| F2 | 0.85 | 0.929 0.675 0.396 | 0.55 | Po4 | 2.32 |
| F3 | 0.85 | 0.821 0.100 0.000 | 0.55 | Po1 | 2.26 |
| F9 | 0.85 | 0.893 0.200 0.333 | 0.54 | Po4 | 2.25 |
| F7 | 0.85 | 0.393 0.100 0.875 | 0.53 | Po1 | 2.32 |
| F6 | 0.85 | 0.500 0.700 0.250 | 0.56 | Po4 | 2.39 |
| F5 | 0.85 | 0.500 0.150 0.250 | 0.55 | Po4 | 2.34 |
| F4 | 0.85 | 0.500 0.475 0.448 | 0.55 | Po4 | 2.40 |
| F11 | 0.84 | 0.929 0.050 0.531 | 0.59 | Cs2 | 2.72 |
| Po2 | 0.82 | 0.893 0.425 0.771 | 1.50 | F8 | 2.83 |
| Po1 | 0.64 | 0.893 0.800 0.854 | 1.34 | F8 | 2.27 |
| Po4 | 0.61 | 0.464 0.450 0.323 | 1.01 | F4 | 2.03 |

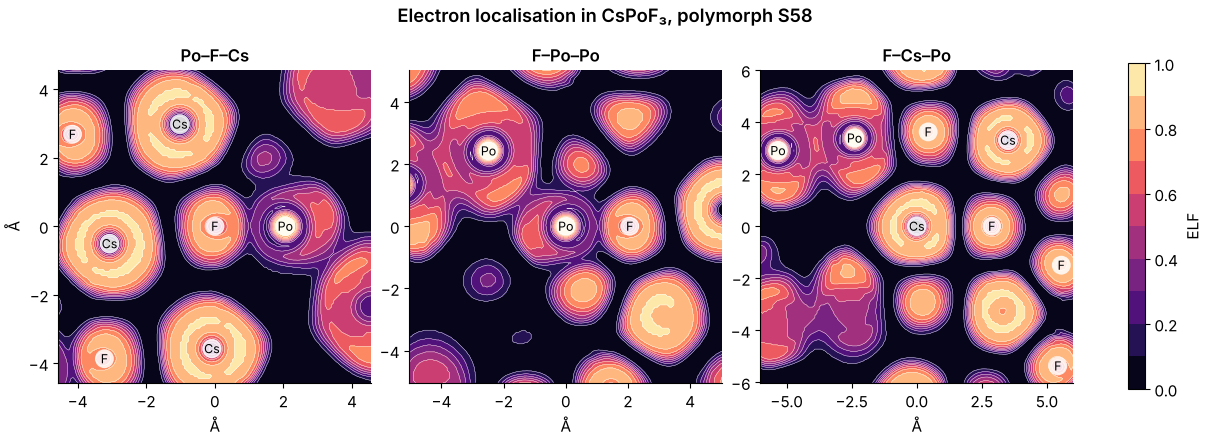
The electron localisation function of the valence electrons in planes through Po–F–Cs, F–Po–Po and F–Cs–Po. Atoms within 0.35 Å of a plane are labelled, and values inside their cores mean nothing. Any specks or ragged edges where the density is low are numerical noise.

VASP averages an electron's electrostatic energy in the smooth density over a small sphere round each nucleus. Between atoms of one element, a lower energy tends to bind the core electrons more tightly. It isn't a core level, which also feels exchange and correlation, and the true shape of the atom's own shells inside its sphere. So calculated core levels can split by more or less. These are VASP's values in eV, with the atoms in order of atomic number.

```
 average (electrostatic) potential at core
       1-120.6498       2-120.6879       3-120.3297       4-120.0358       5-120.2310
       6-120.2510       7-120.4159       8-120.2621       9-120.7050      10-120.7089
      11-118.9249      12-120.0758      13 -75.2817      14 -75.6626      15 -75.9036
      16 -75.2060      17 -68.7992      18 -66.1994      19 -66.4129      20 -68.9330
```

| Site | Energy at the core (eV) | Below the element's mean (eV) | Madelung potential of the Bader charges (V) | Of the nominal charges (V) |
| --- | --- | --- | --- | --- |
| Cs1 | -75.282 | -0.23 | -9.46 | -21.71 |
| Cs2 | -75.663 | +0.15 | -7.76 | -13.02 |
| Cs3 | -75.904 | +0.39 | -5.83 | +4.92 |
| Cs4 | -75.206 | -0.31 | -9.43 | -27.07 |
| Po1 | -68.799 | +1.21 | -22.50 | -19.82 |
| Po2 | -66.199 | -1.39 | -0.12 | +6.86 |
| Po3 | -66.413 | -1.17 | -1.72 | +9.16 |
| Po4 | -68.933 | +1.35 | -24.11 | -36.63 |
| F1 | -120.650 | +0.38 | +6.64 | -2.97 |
| F2 | -120.688 | +0.41 | +8.26 | -3.34 |
| F3 | -120.330 | +0.06 | +7.05 | -0.75 |
| F4 | -120.036 | -0.24 | +8.98 | +6.53 |
| F5 | -120.231 | -0.04 | +7.81 | -9.17 |
| F6 | -120.251 | -0.02 | +7.97 | -9.03 |
| F7 | -120.416 | +0.14 | +8.01 | +13.60 |
| F8 | -120.262 | -0.01 | +8.60 | +16.93 |
| F9 | -120.705 | +0.43 | +8.36 | -3.08 |
| F10 | -120.709 | +0.44 | +7.59 | -10.27 |
| F11 | -118.925 | -1.35 | +6.45 | +21.83 |
| F12 | -120.076 | -0.20 | +7.13 | +2.15 |

The Madelung potentials are Ewald sums over point charges at the other nuclei. A higher one binds electrons more tightly, but it leaves out the atom's own charge and the shapes of its neighbours, so it need not follow small shifts. Their energy, E = ½ Σ qV, is -5.65 eV per atom with the Bader charges and -4.00 with the nominal ones.

## Thermal conductivity of the lattice of polymorph S58

The potential here is PET-MAD (pet-mad-s v1.6.0), an open one that learned r²SCAN and covers these elements. It has no spin–orbit coupling, and no bar covers that. Po is given a mass of 208.98, and the heat and damage of radioactive decay are left out.

Phonons carry heat in two ways. Each mode travels as a particle until it is scattered, which gives κ = Σ c·v·v·τ/V from its heat capacity c, group velocity v and lifetime τ. Where branches lie closer together than their widths, heat also passes between them like a wave. That second part, the coherence, comes from the terms of the Green–Kubo formula that join two different branches at one wave vector, each weighted by a Lorentzian of their difference in frequency with the sum of their widths. It is negligible in simple crystals, but its share grows with temperature, and it can dominate in large or soft cells. Both need the modes' widths, and so the cubic part of the energy.

### Polymorph S58

The structure (20 atoms in the primitive cell) is at rest in the potential, and its harmonic constants come from a supercell of 220 atoms.

#### How anharmonic it is

Six supercells were drawn at each temperature from the harmonic phonons' own distribution of displacements, with zero-point motion and without modes under 0.3 THz. The measure is the rms of the force that the harmonic constants miss, over the rms of the whole force. Perturbation theory is taken here to be rough where that passes 0.4.

| T (K) | All atoms | F | Cs | Po |
| --- | --- | --- | --- | --- |
| 100 | 0.289 | 0.307 | 0.408 | 0.251 |
| 300 | 0.652 | 0.698 | 0.797 | 0.470 |
| 600 | 0.843 | 0.856 | 0.937 | 0.602 |

#### Third-order force constants

Each atom of the primitive cell was moved by ±0.03 Å along each axis, together with each atom within 6.43 Å of it, in a supercell of 140 atoms. That took 34,776 supercells. From the force F on a third atom, Φ = −[F(+,+) − F(+,−) − F(−,+) + F(−,−)]/(4h²), where h is the step. The constants were kept for the 24,704 ordered sets of three atoms, the first in the primitive cell, that all lie within that range of one another. They should not depend on the order of the three, and averaging over the orders changed them by 0.62%. They should also sum to zero over any one atom, since moving the whole crystal costs nothing. The cut-off breaks that rule slightly, and restoring it changed them by 1.04%.

#### Widths

A mode decays into two others, or merges with one, at a rate given by the golden rule, and its width is that rate over 2π. The sum runs over a mesh of 288 wave vectors, of which 146 are distinct, with tetrahedra for the conservation of energy. Natural isotopes add a width that doesn't depend on temperature. Widths here are full widths in THz, and a lifetime is τ = 1/(2π × width). These are the optical modes at Γ. The rule fails for a mode that is wider than its frequency, and overstates the isotopes' width in a flat branch. No separate long-range electric term is added to the phonons, so the splitting of longitudinal from transverse optical modes is missing at Γ and rough near it.

| Mode | THz | Width at 100 K | 300 K | 600 K | From isotopes | Lifetime at 300 K (ps) |
| --- | --- | --- | --- | --- | --- | --- |
| 4 | 0.60 | 0.2949 | overdamped | overdamped | 0.0000 | overdamped |
| 5 | 0.65 | 0.1507 | 0.4617 | overdamped | 0.0000 | 0.345 |
| 6 | 0.69 | 0.1116 | 0.3431 | overdamped | 0.0000 | 0.464 |
| 7 | 0.76 | 0.1493 | 0.4537 | overdamped | 0.0000 | 0.351 |
| 8 | 0.88 | 0.1931 | 0.5886 | overdamped | 0.0000 | 0.270 |
| 9 | 1.12 | 0.2745 | 0.8331 | overdamped | 0.0000 | 0.191 |
| 10 | 1.22 | 0.1877 | 0.5703 | 1.1421 | 0.0000 | 0.279 |
| 11 | 1.36 | 0.2660 | 0.8053 | overdamped | 0.0000 | 0.198 |
| 12 | 1.50 | 0.1344 | 0.4082 | 0.8176 | 0.0000 | 0.390 |
| 13 | 1.55 | 0.2350 | 0.7123 | 1.4261 | 0.0000 | 0.223 |
| 14 | 1.61 | 0.5597 | overdamped | overdamped | 0.0000 | overdamped |
| 15 | 1.66 | 0.2625 | 0.7968 | 1.5957 | 0.0000 | 0.200 |
| 16 | 1.82 | 0.3228 | 0.9816 | overdamped | 0.0000 | 0.162 |
| 17 | 1.93 | 0.2544 | 0.7705 | 1.5431 | 0.0000 | 0.207 |
| 18 | 1.95 | 0.1758 | 0.5323 | 1.0658 | 0.0000 | 0.299 |
| 19 | 2.07 | 0.3828 | 1.1578 | overdamped | 0.0000 | 0.137 |
| 20 | 2.14 | 0.4086 | 1.2360 | overdamped | 0.0000 | 0.129 |
| 21 | 2.22 | 0.1412 | 0.4346 | 0.8720 | 0.0000 | 0.366 |
| 22 | 2.31 | 0.3986 | 1.2044 | overdamped | 0.0000 | 0.132 |
| 23 | 2.38 | 0.4483 | 1.3507 | overdamped | 0.0000 | 0.118 |
| 24 | 2.49 | 0.4279 | 1.2758 | overdamped | 0.0000 | 0.125 |
| 25 | 2.60 | 0.3193 | 0.9696 | 1.9423 | 0.0000 | 0.164 |
| 26 | 2.67 | 0.4008 | 1.1953 | 2.3899 | 0.0000 | 0.133 |
| 27 | 2.75 | 0.2099 | 0.6395 | 1.2816 | 0.0000 | 0.249 |
| 28 | 2.83 | 0.2418 | 0.7467 | 1.4986 | 0.0000 | 0.213 |
| 29 | 3.24 | 0.3061 | 0.9232 | 1.8483 | 0.0000 | 0.172 |
| 30 | 3.31 | 0.3281 | 1.0169 | 2.0421 | 0.0000 | 0.157 |
| 31 | 3.58 | 0.0704 | 0.2106 | 0.4213 | 0.0000 | 0.756 |
| 32 | 3.60 | 0.1539 | 0.4615 | 0.9235 | 0.0000 | 0.345 |
| 33 | 3.89 | 0.2140 | 0.6712 | 1.3509 | 0.0000 | 0.237 |
| 34 | 4.16 | 0.0644 | 0.1915 | 0.3827 | 0.0000 | 0.831 |
| 35 | 4.55 | 0.2400 | 0.7128 | 1.4253 | 0.0000 | 0.223 |
| 36 | 4.71 | 1.9196 | overdamped | overdamped | 0.0000 | overdamped |
| 37 | 5.12 | 0.4512 | 1.3562 | 2.7143 | 0.0000 | 0.117 |
| 38 | 5.31 | 0.4049 | 1.2454 | 2.5005 | 0.0000 | 0.128 |
| 39 | 5.68 | 0.3775 | 1.1091 | 2.2168 | 0.0000 | 0.144 |
| 40 | 5.73 | 0.1868 | 0.5663 | 1.1366 | 0.0000 | 0.281 |
| 41 | 5.75 | 0.3164 | 0.9406 | 1.8807 | 0.0000 | 0.169 |
| 42 | 5.87 | 0.5846 | 1.7294 | 3.4562 | 0.0000 | 0.0920 |
| 43 | 6.39 | 0.2729 | 0.7806 | 1.5551 | 0.0000 | 0.204 |
| 44 | 6.58 | 0.4314 | 1.2258 | 2.4386 | 0.0000 | 0.130 |
| 45 | 6.78 | 0.4530 | 1.3137 | 2.6198 | 0.0000 | 0.121 |
| 46 | 6.97 | 0.2713 | 0.7538 | 1.4962 | 0.0000 | 0.211 |
| 47 | 7.16 | 0.2095 | 0.6013 | 1.1989 | 0.0000 | 0.265 |
| 48 | 8.10 | 0.3363 | 0.9979 | 1.9941 | 0.0000 | 0.159 |
| 49 | 8.25 | 0.7898 | 2.3789 | 4.7619 | 0.0000 | 0.0669 |
| 50 | 9.90 | 0.2007 | 0.5436 | 1.0766 | 0.0000 | 0.293 |
| 51 | 10.95 | 0.5562 | 1.6076 | 3.2085 | 0.0000 | 0.0990 |
| 52 | 12.39 | 0.1229 | 0.3445 | 0.6852 | 0.0000 | 0.462 |
| 53 | 12.58 | 0.0953 | 0.2771 | 0.5537 | 0.0000 | 0.574 |
| 54 | 12.83 | 0.3310 | 0.9838 | 1.9682 | 0.0000 | 0.162 |
| 55 | 13.14 | 0.1270 | 0.3658 | 0.7291 | 0.0000 | 0.435 |
| 56 | 13.44 | 0.0858 | 0.2601 | 0.5226 | 0.0000 | 0.612 |
| 57 | 14.04 | 0.0839 | 0.2302 | 0.4559 | 0.0000 | 0.691 |
| 58 | 14.36 | 0.4807 | 1.4004 | 2.7900 | 0.0000 | 0.114 |
| 59 | 15.09 | 0.1450 | 0.3698 | 0.7238 | 0.0000 | 0.430 |
| 60 | 15.90 | 0.1194 | 0.2697 | 0.5172 | 0.0000 | 0.590 |

Over the whole mesh at 300 K, with the branches numbered by frequency and the means weighted by heat capacity:

| Branch | Mean THz | Heat capacity (kJ/(m³ K)) | Mean speed (km/s) | Mean width (THz) | Particle conductivity (mW/(m K)) |
| --- | --- | --- | --- | --- | --- |
| 1 | 0.37 | 24.2 | 1.058 | overdamped | 3.2 |
| 2 | 0.59 | 28.7 | 0.679 | overdamped | 2.5 |
| 3 | 0.72 | 28.7 | 0.564 | 0.6212 | 1.8 |
| 4 | 0.82 | 28.8 | 0.541 | 0.5973 | 1.4 |
| 5 | 0.93 | 28.8 | 0.512 | 0.5112 | 1.2 |
| 6 | 1.02 | 28.8 | 0.453 | 0.5922 | 0.8 |
| 7 | 1.10 | 28.8 | 0.455 | 0.6188 | 0.8 |
| 8 | 1.18 | 28.7 | 0.407 | 0.7065 | 0.5 |
| 9 | 1.27 | 28.7 | 0.414 | 0.8084 | 0.4 |
| 10 | 1.36 | 28.7 | 0.379 | 0.8856 | 0.3 |
| 11 | 1.44 | 28.7 | 0.373 | 0.7457 | 0.4 |
| 12 | 1.53 | 28.7 | 0.284 | 0.7058 | 0.2 |
| 13 | 1.60 | 28.7 | 0.291 | 0.8471 | 0.2 |
| 14 | 1.66 | 28.7 | 0.260 | 0.9433 | 0.2 |
| 15 | 1.73 | 28.6 | 0.219 | 0.7912 | 0.1 |
| 16 | 1.80 | 28.6 | 0.247 | 0.8532 | 0.1 |
| 17 | 1.87 | 28.6 | 0.270 | 0.9880 | 0.1 |
| 18 | 1.96 | 28.6 | 0.313 | 0.9825 | 0.2 |
| 19 | 2.06 | 28.6 | 0.302 | 0.9497 | 0.2 |
| 20 | 2.15 | 28.5 | 0.276 | 0.8550 | 0.2 |
| 21 | 2.23 | 28.5 | 0.221 | 0.9333 | 0.1 |
| 22 | 2.32 | 28.5 | 0.207 | 0.8835 | 0.1 |
| 23 | 2.39 | 28.5 | 0.218 | 0.8229 | 0.1 |
| 24 | 2.47 | 28.5 | 0.277 | 0.9343 | 0.2 |
| 25 | 2.58 | 28.4 | 0.219 | 0.9205 | 0.1 |
| 26 | 2.70 | 28.4 | 0.307 | 0.9307 | 0.2 |
| 27 | 2.87 | 28.3 | 0.312 | 0.8774 | 0.2 |
| 28 | 3.02 | 28.3 | 0.275 | 0.6182 | 0.2 |
| 29 | 3.23 | 28.2 | 0.264 | 1.0136 | 0.2 |
| 30 | 3.53 | 28.1 | 0.356 | 0.4994 | 0.5 |
| 31 | 3.64 | 28.0 | 0.330 | 0.4316 | 0.7 |
| 32 | 3.73 | 28.0 | 0.383 | 0.6519 | 0.4 |
| 33 | 3.93 | 27.9 | 0.376 | 0.5850 | 0.5 |
| 34 | 4.08 | 27.8 | 0.150 | 0.2324 | 0.2 |
| 35 | 4.41 | 27.7 | 0.240 | 1.2446 | 0.1 |
| 36 | 4.68 | 27.5 | 0.247 | 4.5823 | 0.0 |
| 37 | 5.04 | 27.3 | 0.312 | 1.2048 | 0.1 |
| 38 | 5.23 | 27.2 | 0.581 | 1.2257 | 0.5 |
| 39 | 5.49 | 27.0 | 0.324 | 1.2362 | 0.2 |
| 40 | 5.61 | 27.0 | 0.228 | 1.2609 | 0.1 |
| 41 | 5.76 | 26.9 | 0.236 | 1.2332 | 0.1 |
| 42 | 5.88 | 26.8 | 0.308 | 1.1613 | 0.2 |
| 43 | 6.15 | 26.6 | 0.448 | 1.5349 | 0.2 |
| 44 | 6.64 | 26.3 | 0.437 | 0.8905 | 0.5 |
| 45 | 6.90 | 26.1 | 0.402 | 0.8529 | 0.6 |
| 46 | 7.11 | 25.9 | 0.371 | 1.1218 | 0.2 |
| 47 | 7.45 | 25.6 | 0.459 | 0.6702 | 0.5 |
| 48 | 8.04 | 25.2 | 0.204 | 0.5004 | 0.1 |
| 49 | 8.40 | 24.9 | 0.320 | 3.2543 | 0.1 |
| 50 | 9.31 | 24.0 | 0.830 | 0.6465 | 1.5 |
| 51 | 11.38 | 22.0 | 1.305 | 0.9465 | 2.7 |
| 52 | 12.28 | 21.1 | 0.492 | 0.3833 | 0.9 |
| 53 | 12.55 | 20.8 | 0.316 | 0.3848 | 0.4 |
| 54 | 13.01 | 20.3 | 0.347 | 0.7053 | 0.3 |
| 55 | 13.28 | 20.1 | 0.558 | 0.4675 | 1.1 |
| 56 | 13.49 | 19.8 | 0.413 | 0.4700 | 0.8 |
| 57 | 13.89 | 19.4 | 0.445 | 0.2951 | 0.9 |
| 58 | 14.35 | 18.9 | 0.232 | 1.4321 | 0.1 |
| 59 | 15.17 | 18.0 | 0.246 | 0.4247 | 0.2 |
| 60 | 15.53 | 17.7 | 0.489 | 0.2649 | 1.3 |

The heat capacity comes to 1.58 MJ/(m³ K), and the last column to 0.0322 W/(m K). The mean mode moves at 0.38 km/s. Weighted by the particle conductivity, the median speed is 0.80 km/s, the median lifetime 0.30 ps and the median mean free path 0.25 nm.

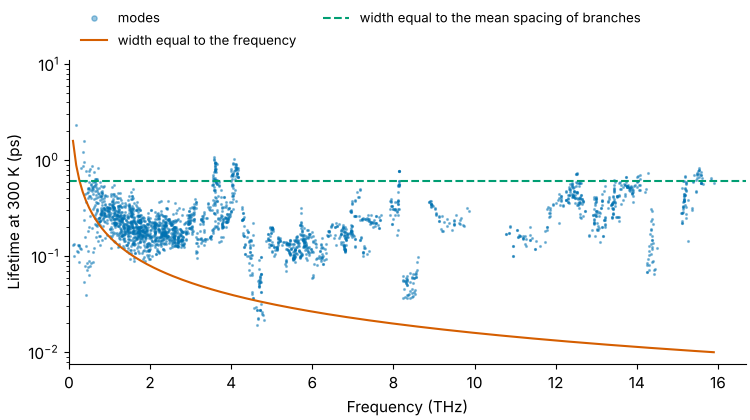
The lifetimes at 300 K of 2,500 modes of S58, picked at random from the mesh's distinct wave vectors. Modes below the dashed line overlap their neighbours, as do some above it where branches crowd. Below the solid line a mode would hardly oscillate, and 68 of those drawn lie there.

#### The conductivity

Conductivities are in W/(m K). x, y and z are the Cartesian axes in which the conventional cell's unit vectors are a = (−1.000, −0.001, 0.001), b = (0.001, −1.000, 0.009), c = (−0.009, −0.092, 0.996).

| T (K) | xx | yy | zz | yz | xz | xy | Mean as particles | Mean between branches | Mean in total | Width ÷ frequency, capped at 100%, mean by heat capacity |
| --- | --- | --- | --- | --- | --- | --- | --- | --- | --- | --- |
| 50 | 0.260 | 0.253 | 0.159 | 0.000 | −0.004 | 0.020 | 0.101 | 0.123 | 0.224 | 9.5% |
| 100 | 0.287 | 0.276 | 0.198 | −0.002 | −0.007 | 0.016 | 0.063 | 0.191 | 0.254 | 15.1% |
| 150 | 0.310 | 0.305 | 0.229 | −0.004 | −0.014 | 0.015 | 0.051 | 0.231 | 0.282 | 20.1% |
| 200 | 0.328 | 0.331 | 0.254 | −0.005 | −0.021 | 0.015 | 0.043 | 0.262 | 0.304 | 24.9% |
| 300 | 0.355 | 0.371 | 0.293 | −0.008 | −0.035 | 0.017 | 0.032 | 0.307 | 0.340 | 34.1% |
| 400 | 0.377 | 0.406 | 0.322 | −0.010 | −0.046 | 0.020 | 0.025 | 0.342 | 0.368 | 42.7% |
| 500 | 0.395 | 0.436 | 0.345 | −0.013 | −0.056 | 0.022 | 0.021 | 0.371 | 0.392 | 50.0% |
| 600 | 0.412 | 0.465 | 0.365 | −0.016 | −0.065 | 0.025 | 0.018 | 0.396 | 0.414 | 56.1% |
| 750 | 0.434 | 0.503 | 0.390 | −0.020 | −0.077 | 0.030 | 0.014 | 0.428 | 0.443 | 62.9% |
| 900 | 0.454 | 0.538 | 0.412 | −0.024 | −0.088 | 0.035 | 0.012 | 0.456 | 0.468 | 67.7% |

At 300 K the principal values are 0.277, 0.352 and 0.390, and the terms between branches give 91% of the mean. From 300 to 600 K the mean goes as T to the power 0.29, where particles with a classical heat capacity would give −1. The value at 50 K hangs on few modes, and is the least sure.

With the heat capacity C, the mean conductivity gives the diffusivity κ/C, which sets how fast a change of temperature spreads, and the effusivity √(κC), which sets how much heat a surface takes up.

| T (K) | κ (W/(m K)) | C (MJ/(m³ K)) | Diffusivity (mm²/s) | Effusivity (W √s/(m² K)) |
| --- | --- | --- | --- | --- |
| 100 | 0.254 | 1.13 | 0.224 | 540 |
| 300 | 0.340 | 1.58 | 0.214 | 730 |
| 600 | 0.414 | 1.69 | 0.246 | 840 |

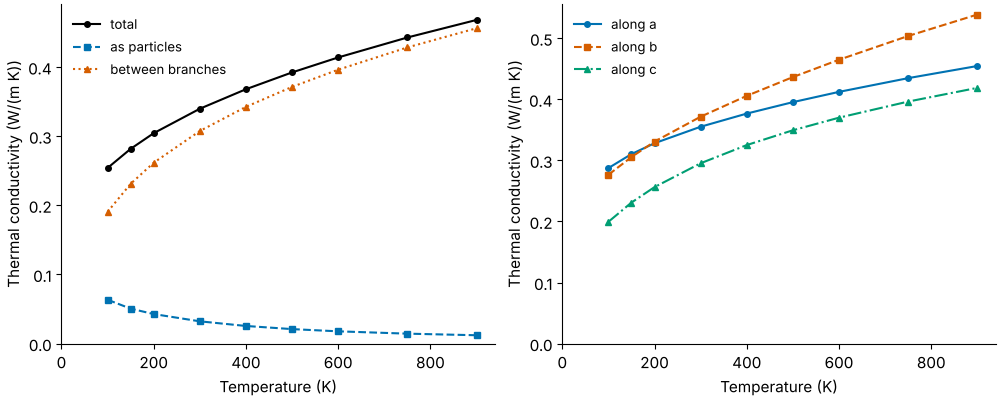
The lattice's thermal conductivity of S58, from the first run (on a mesh, with Lorentzian lines), as the mean over directions with its two parts (left), and in total along the conventional cell's axes (right).

#### Which phonons carry it

| Frequency (THz) | Particle conductivity at 300 K (mW/(m K)) |
| --- | --- |
| 0.00 to 0.80 | 8.7 |
| 0.80 to 1.59 | 4.9 |
| 1.59 to 2.39 | 1.6 |
| 2.39 to 3.18 | 1.1 |
| 3.18 to 3.98 | 2.1 |
| 3.98 to 4.77 | 0.5 |
| 4.77 to 5.57 | 0.8 |
| 5.57 to 6.36 | 0.6 |
| 6.36 to 7.16 | 1.1 |
| 7.16 to 7.95 | 0.6 |
| 7.95 to 8.75 | 0.2 |
| 8.75 to 9.54 | 1.2 |
| 9.54 to 10.34 | 0.3 |
| 10.34 to 11.13 | 0.5 |
| 11.13 to 11.93 | 2.2 |
| 11.93 to 12.72 | 1.3 |
| 12.72 to 13.52 | 1.4 |
| 13.52 to 14.31 | 1.6 |
| 14.31 to 15.11 | 0.1 |
| 15.11 to 15.90 | 1.5 |

| Mean free path up to (nm) | Share of the particle conductivity |
| --- | --- |
| 0.030 | 1.0% |
| 0.060 | 6.2% |
| 0.12 | 21.9% |
| 0.24 | 47.8% |
| 0.48 | 78.5% |
| 0.96 | 91.7% |
| 1.9 | 96.2% |

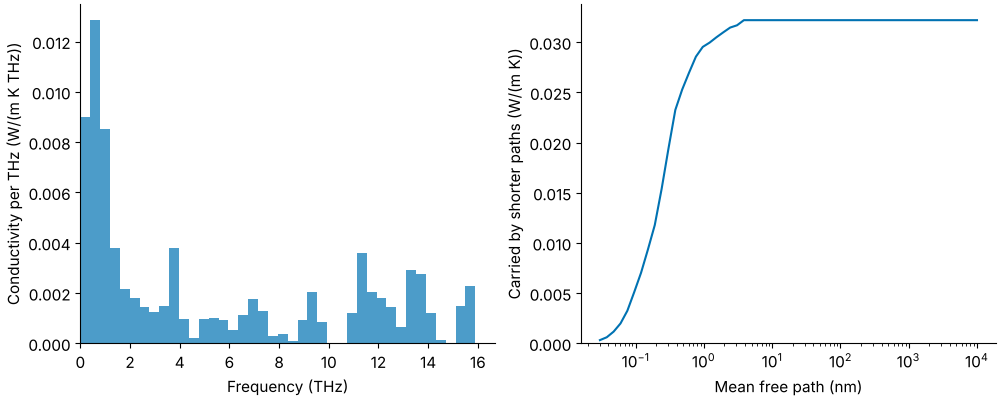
Which phonons of S58 carry the particle part of the conductivity at 300 K, by frequency (left) and accumulated over mean free path (right). Half of it comes from under 3.0 THz, and half from paths shorter than 0.25 nm.

Walls a distance L apart add a rate of about v/L to each mode. This is the mean conductivity with them, taking the terms between branches as unchanged, beside that of an isotopically pure crystal.

| T (K) | Large crystal | L = 10 nm | L = 30 nm | L = 100 nm | L = 1,000 nm | No isotopes |
| --- | --- | --- | --- | --- | --- | --- |
| 100 | 0.254 | 0.247 | 0.251 | 0.253 | 0.254 | 0.254 |
| 300 | 0.340 | 0.338 | 0.339 | 0.340 | 0.340 | 0.340 |
| 600 | 0.414 | 0.414 | 0.414 | 0.414 | 0.414 | 0.414 |

#### Convergence

At 300 K, as means over directions in W/(m K):

| Run | Wave vectors | Range of the constants (Å) | As particles | Between branches | Total |
| --- | --- | --- | --- | --- | --- |
| Main | 288 | 6.43 | 0.032 | 0.307 | 0.340 |
| Coarser mesh | 162 | 6.43 | 0.039 | 0.263 | 0.303 |
| Coarser mesh and shorter range | 162 | 5.27 | 0.043 | 0.264 | 0.308 |

The runs' differences give an error bar on the mean at 300 K. Where the finer mesh gives more, what a mesh misses is taken to go as its spacing.

| Source | Arithmetic | Change (W/(m K)) |
| --- | --- | --- |
| Mesh, carried on to an endless one | (0.340 − 0.303)/(∛(288/162) − 1) | 0.175 |
| Range of the constants | 0.308 − 0.303 | 0.005 |

The root of the sum of their squares is 0.175 W/(m K).

A finite mesh misses the longest sound waves, and relaxation times treat collisions that keep the crystal momentum as if they resisted the flow. Both tend to make the value too low, and leaving out four-phonon scattering and defects makes it too high.

### The polymorph's values

At 300 K the mean is 0.34 ± 0.18 W/(m K). That bar is the mean's alone, and covers the mesh and the range of the third-order constants, but those constants weren't tested against DFT for S58. It doesn't cover the harmonic supercell's size, four-phonon scattering, the shift of frequencies with temperature or defects, which may matter more.

At 300 K S58 conducts 0.355, 0.372 and 0.295 W/(m K) along its conventional axes a, b and c. Half of its particle part comes from mean free paths under 0.25 nm, and grains of 30 nm would bring the mean down to 0.339 W/(m K).

The formula for the coherence counts beating within one layer, chain or molecular unit as flow, even where no force joins that unit to the next. So it can overstate the conductivity across weak bonds, and with it the mean, which the bar doesn't cover. In S58 a coarser mesh changes the value at 300 K by −11%, so it isn't converged to better than that. In S58 the modes' widths at 300 K average 34% of their frequencies, counting none as over 100%, and modes wider than their frequency hold 3.9% of the heat capacity. The theory takes the widths to be small, so the value is far rougher than its bar. For these phonons DFT's structure of S58 was relaxed afresh in PET-MAD, which changed it by 6.6% in volume and up to 0.43 Å in an atom's place. The phonons are those of the result, which can differ from the search's structure too. With the force constants interpolated between the supercell's own wave vectors, S58 has imaginary modes down to 0.50i THz, which are left out of any sum that meets them. At q = (−1/2, −1/2, 1/2) in the conventional cell's reciprocal axes, interpolation gives 0.50i THz, and a supercell that holds that wave vector gives 0.24 THz. So that mode is an artefact of the interpolation. False softness tends to overstate the atoms' thermal motion, and makes other values that hang on the lowest modes less sure. In S58 65% of the rms force at 300 K isn't harmonic, so its values at that temperature and above are rough. For Cs in S58 41% of the rms force isn't harmonic at 100 K, so that element's motion is rough from there. No separate long-range electric term is added to the phonons, so the splitting of longitudinal from transverse optical modes is missing at Γ and rough near it. The values are for a perfect crystal, and assume that the phase survives at each temperature.

These values are the first run's, whose Lorentzian lines overstate the terms between branches. Those of the later run, with no mesh and with damped oscillators, replace them.



## Powder patterns and thermal motion of polymorph S58

DFT here is VASP in r²SCAN+rVV10.

The potential here is PET-MAD (pet-mad-s v1.6.0), an open one that learned r²SCAN and covers these elements. It has no spin–orbit coupling, and no bar covers that. Po is given a mass of 208.98, and the heat and damage of radioactive decay are left out.

A powder pattern is how a laboratory would recognise the phase. The lines' places follow from the cell by Bragg's law, λ = 2d sin θ, and their strengths from the structure factor F = Σ f·exp(−2π² g·U·g)·exp(2πi g·r), summed over the atoms. Here g is the reciprocal vector of length 1/d, r an atom's place, U its tensor of mean square displacements, and f its scattering strength. For X-rays f starts at the atomic number and falls with sin θ/λ, and for neutrons it's a fixed length, which doesn't grow with the atomic number. Both come from standard tables for neutral, natural atoms. The wavelength is set to λ = 1.5406 Å (copper Kα₁) throughout.

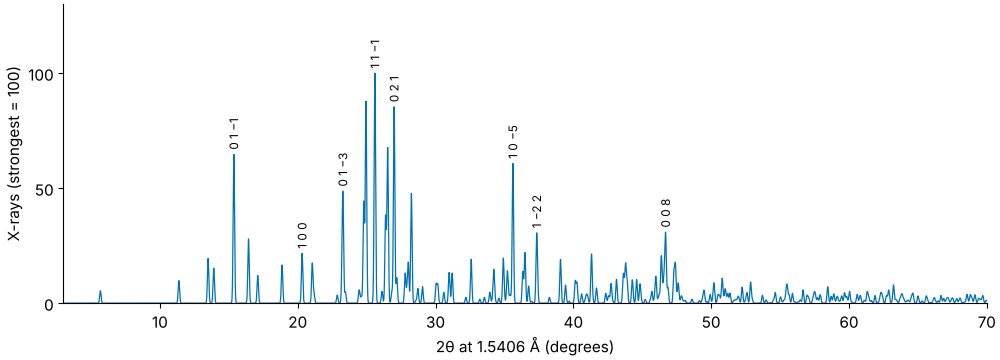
The calculated powder pattern of S58, for X-rays. Lines are given a full width of 0.12°, and some strong peaks are labelled, in the conventional cell of S58, by the reflection that adds the most at their top.

### Polymorph S58

DFT's static cell, in P1, has a = 4.367, b = 6.618 and c = 15.694 Å, with α = 82.1°, β = 89.3° and γ = 89.8°. No thermal expansion could be calculated for it, so that cell is used, and a warm sample's lines would shift.

#### Thermal motion

An atom of mass m has U = Σ E·e·e*/(m·ω²), averaged over the mesh's wave vectors and summed over the branches, where E is a mode's energy with its zero-point part and e the atom's part of its eigenvector. These come from PET-MAD's harmonic phonons, on a mesh of 16×12×4. A finite mesh misses a little of the longest waves' motion. At 300 K the distinct sites have the following, in Å², with B = 8π²U for the mean.

| Element and Wyckoff letter | x | y | z | Least U | Middle | Greatest | Mean U | B |
| --- | --- | --- | --- | --- | --- | --- | --- | --- |
| F a | 0.6174 | 0.1620 | 0.0225 | 0.0212 | 0.0411 | 0.0608 | 0.0410 | 3.24 |
| F a | 0.0838 | 0.3357 | 0.3609 | 0.0229 | 0.0641 | 0.0680 | 0.0517 | 4.08 |
| F a | 0.0643 | 0.9105 | 0.0140 | 0.0232 | 0.0322 | 0.0567 | 0.0374 | 2.95 |
| F a | 0.6237 | 0.5107 | 0.4512 | 0.0265 | 0.0369 | 0.1137 | 0.0591 | 4.66 |
| F a | 0.6246 | 0.8500 | 0.2435 | 0.0225 | 0.0335 | 0.1396 | 0.0652 | 5.15 |
| F a | 0.6235 | 0.3160 | 0.2422 | 0.0253 | 0.0310 | 0.1500 | 0.0688 | 5.43 |
| F a | 0.5804 | 0.9335 | 0.9031 | 0.0264 | 0.0531 | 0.1571 | 0.0789 | 6.23 |
| F a | 0.5816 | 0.3385 | 0.8559 | 0.0273 | 0.0790 | 0.4949 | 0.2004 | 15.82 |
| F a | 0.0845 | 0.7460 | 0.3622 | 0.0266 | 0.0592 | 0.0838 | 0.0565 | 4.46 |
| F a | 0.0806 | 0.5917 | 0.2110 | 0.0244 | 0.0486 | 0.1363 | 0.0698 | 5.51 |
| F a | 0.0761 | 0.0141 | 0.5539 | 0.0221 | 0.0665 | 0.0902 | 0.0596 | 4.70 |
| F a | 0.0697 | 0.4014 | 0.9814 | 0.0299 | 0.0357 | 0.1395 | 0.0683 | 5.39 |
| Cs a | 0.5574 | 0.6170 | 0.0579 | 0.0204 | 0.0307 | 0.0625 | 0.0379 | 2.99 |
| Cs a | 0.5584 | 0.0235 | 0.4218 | 0.0244 | 0.0268 | 0.0301 | 0.0271 | 2.14 |
| Cs a | 0.1152 | 0.4563 | 0.5732 | 0.0249 | 0.0396 | 0.0592 | 0.0412 | 3.25 |
| Cs a | 0.1313 | 0.1056 | 0.1707 | 0.0195 | 0.0294 | 0.0365 | 0.0285 | 2.25 |
| Po a | 0.9125 | 0.1508 | 0.9202 | 0.0204 | 0.0287 | 0.0956 | 0.0482 | 3.81 |
| Po a | 0.0962 | 0.7951 | 0.7845 | 0.0190 | 0.0235 | 0.0412 | 0.0279 | 2.20 |
| Po a | 0.6042 | 0.9237 | 0.6583 | 0.0183 | 0.0250 | 0.0318 | 0.0250 | 1.98 |
| Po a | 0.7648 | 0.5591 | 0.3122 | 0.0178 | 0.0227 | 0.0272 | 0.0226 | 1.78 |

| T (K) | Mean U of F | Mean U of Cs | Mean U of Po |
| --- | --- | --- | --- |
| 0 | 0.0072 | 0.0026 | 0.0017 |
| 100 | 0.0254 | 0.0115 | 0.0105 |
| 200 | 0.0481 | 0.0225 | 0.0207 |
| 300 | 0.0714 | 0.0337 | 0.0309 |
| 400 | 0.0948 | 0.0448 | 0.0412 |
| 600 | 0.1417 | 0.0672 | 0.0618 |
| 900 | 0.2123 | 0.1007 | 0.0926 |

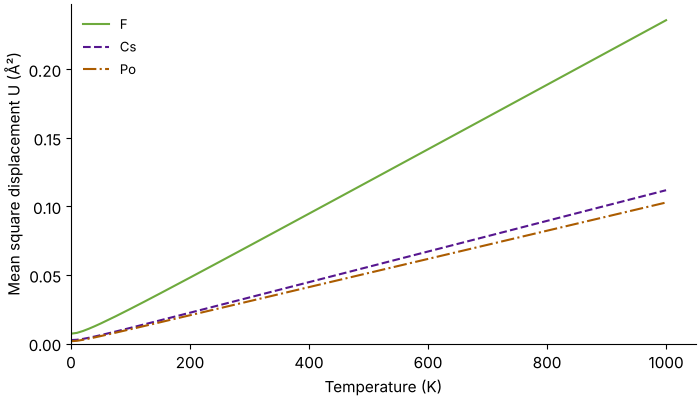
The harmonic mean square displacement along one direction in S58, averaged over directions and over each element's atoms. What remains at 0 K is zero-point motion.

#### The strongest X-ray line, worked through

For 1 1 −1, d = 3.4770 Å, so 2θ = 25.60° and sin θ/λ = 0.1438 per Å. Each element's sum is over its atoms in the calculated cell of 20, and holds their phases and thermal factors.

| Element | f (electrons) | Sum, real part | Imaginary part |
| --- | --- | --- | --- |
| F | 7.66 | −2.610 | −1.669 |
| Cs | 47.71 | 3.044 | 1.823 |
| Po | 75.65 | 2.928 | 0.674 |

Adding f times each sum gives |F| = 368.7 electrons. The line's strength is |F|² times the number of equivalent reflections, 2, times the Lorentz and polarisation factor (1 + cos²2θ)/(sin²θ·cos θ) = 37.9.

#### Lines

From 2θ = 3.1° to 70°, 239 distinct reflections reach 1% of the strongest for X-rays. These are the 150 strongest. Reflections that overlap are listed apart.

| h k l | d (Å) | 2θ (°) | Equivalents | X-ray F (electrons) | X-ray strength (strongest = 100) |
| --- | --- | --- | --- | --- | --- |
| 0 0 1 | 15.5429 | 5.68 | 2 | 18.9 | 5.6 |
| 0 0 2 | 7.7714 | 11.38 | 2 | 51.1 | 10.2 |
| 0 1 0 | 6.5549 | 13.50 | 2 | 85.7 | 20.2 |
| 0 1 1 | 6.3624 | 13.91 | 2 | 78.2 | 15.9 |
| 0 1 −1 | 5.7617 | 15.37 | 2 | 178.4 | 67.4 |
| 0 1 2 | 5.3907 | 16.43 | 2 | 125.5 | 29.0 |
| 0 0 3 | 5.1810 | 17.10 | 2 | 85.8 | 12.5 |
| 0 1 −2 | 4.7009 | 18.86 | 2 | 111.4 | 17.2 |
| 0 1 3 | 4.3686 | 20.31 | 2 | 87.1 | 9.1 |
| 1 0 0 | 4.3663 | 20.32 | 2 | 106.9 | 13.6 |
| 1 0 1 | 4.2160 | 21.06 | 2 | 127.4 | 18.0 |
| 1 0 −1 | 4.1914 | 21.18 | 2 | 63.6 | 4.4 |
| 0 0 4 | 3.8857 | 22.87 | 2 | 62.3 | 3.6 |
| 1 0 2 | 3.8251 | 23.24 | 2 | 148.3 | 19.8 |
| 0 1 −3 | 3.8164 | 23.29 | 2 | 204.1 | 37.4 |
| 1 0 −2 | 3.7885 | 23.46 | 2 | 74.7 | 4.9 |
| 1 1 0 | 3.6385 | 24.45 | 2 | 77.7 | 4.9 |
| 1 1 1 | 3.6123 | 24.62 | 2 | 59.3 | 2.8 |
| −1 1 1 | 3.5880 | 24.79 | 2 | 240.4 | 45.5 |
| 0 1 4 | 3.5654 | 24.95 | 2 | 342.4 | 91.0 |
| 1 −1 1 | 3.4829 | 25.55 | 2 | 89.9 | 6.0 |
| 1 1 −1 | 3.4770 | 25.60 | 2 | 368.7 | 100.0 |
| 1 1 2 | 3.4097 | 26.11 | 2 | 87.4 | 5.4 |
| −1 1 2 | 3.3764 | 26.38 | 2 | 237.6 | 39.0 |
| 1 0 3 | 3.3574 | 26.53 | 2 | 320.0 | 69.9 |
| 1 0 −3 | 3.3204 | 26.83 | 2 | 87.2 | 5.1 |
| 0 2 1 | 3.3002 | 27.00 | 2 | 367.4 | 88.8 |
| 0 2 0 | 3.2774 | 27.19 | 2 | 132.6 | 11.4 |
| 1 −1 2 | 3.2070 | 27.80 | 2 | 147.7 | 13.5 |
| 1 1 −2 | 3.1915 | 27.93 | 2 | 98.6 | 5.9 |
| 0 2 2 | 3.1812 | 28.03 | 2 | 168.5 | 17.2 |
| 0 1 −4 | 3.1568 | 28.25 | 2 | 288.4 | 49.7 |
| 1 1 3 | 3.1058 | 28.72 | 2 | 103.6 | 6.2 |
| −1 1 3 | 3.0710 | 29.05 | 2 | 115.3 | 7.5 |
| 0 1 5 | 2.9721 | 30.04 | 2 | 127.2 | 8.5 |
| 0 2 3 | 2.9606 | 30.16 | 2 | 125.7 | 8.2 |
| 1 0 4 | 2.9191 | 30.60 | 2 | 98.0 | 4.8 |
| 1 0 −4 | 2.8866 | 30.95 | 2 | 69.7 | 2.4 |
| 1 −1 3 | 2.8831 | 30.99 | 2 | 154.9 | 11.8 |
| 1 1 −3 | 2.8640 | 31.20 | 2 | 167.8 | 13.6 |
| 1 1 4 | 2.7778 | 32.20 | 2 | 76.5 | 2.6 |
| −1 1 4 | 2.7458 | 32.58 | 2 | 212.4 | 19.8 |
| 0 1 −5 | 2.6697 | 33.54 | 2 | 79.7 | 2.6 |
| 1 2 1 | 2.6393 | 33.94 | 2 | 111.2 | 5.0 |
| 1 −2 0 | 2.6178 | 34.23 | 2 | 191.6 | 14.5 |
| 1 −1 4 | 2.5678 | 34.91 | 2 | 227.7 | 19.6 |
| −1 2 2 | 2.5623 | 34.99 | 2 | 78.0 | 2.3 |
| 1 1 −4 | 2.5488 | 35.18 | 2 | 112.4 | 4.7 |
| 1 0 5 | 2.5459 | 35.22 | 2 | 170.0 | 10.7 |
| 0 1 6 | 2.5316 | 35.43 | 2 | 94.6 | 3.3 |
| 1 0 −5 | 2.5190 | 35.61 | 2 | 417.8 | 63.2 |
| 1 1 5 | 2.4707 | 36.33 | 2 | 201.6 | 14.1 |
| 1 2 3 | 2.4606 | 36.49 | 2 | 257.6 | 22.8 |
| −1 1 5 | 2.4433 | 36.75 | 2 | 149.8 | 7.6 |
| 1 −2 2 | 2.4066 | 37.34 | 2 | 296.6 | 28.7 |
| 1 2 −2 | 2.4026 | 37.40 | 2 | 138.6 | 6.2 |
| 0 2 −4 | 2.3505 | 38.26 | 2 | 90.9 | 2.6 |
| 1 2 4 | 2.3039 | 39.07 | 2 | 249.1 | 18.3 |
| −1 2 4 | 2.2833 | 39.43 | 2 | 168.0 | 8.2 |
| 1 −2 3 | 2.2448 | 40.14 | 2 | 187.0 | 9.7 |
| 1 0 6 | 2.2390 | 40.25 | 2 | 95.7 | 2.5 |
| 1 2 −3 | 2.2379 | 40.27 | 2 | 153.5 | 6.5 |
| 0 0 7 | 2.2204 | 40.60 | 2 | 123.1 | 4.1 |
| 1 1 6 | 2.2016 | 40.96 | 2 | 108.6 | 3.1 |
| 0 1 7 | 2.1972 | 41.05 | 2 | 94.6 | 2.4 |
| 0 3 0 | 2.1850 | 41.29 | 2 | 98.0 | 2.5 |
| 0 3 2 | 2.1834 | 41.32 | 2 | 109.6 | 3.1 |
| 2 0 0 | 2.1832 | 41.32 | 2 | 252.9 | 16.7 |
| 2 0 1 | 2.1653 | 41.68 | 2 | 164.0 | 6.9 |
| 1 2 5 | 2.1325 | 42.35 | 2 | 134.8 | 4.5 |
| 0 3 −1 | 2.1236 | 42.54 | 2 | 95.9 | 2.2 |
| 0 2 −5 | 2.1144 | 42.73 | 2 | 168.2 | 6.8 |
| −1 2 5 | 2.1130 | 42.76 | 2 | 96.7 | 2.3 |
| 2 0 −2 | 2.0957 | 43.13 | 2 | 213.6 | 10.8 |
| 1 −2 4 | 2.0738 | 43.61 | 2 | 131.9 | 4.0 |
| 2 1 0 | 2.0730 | 43.63 | 2 | 186.0 | 8.0 |
| 2 1 1 | 2.0696 | 43.70 | 2 | 136.2 | 4.3 |
| 1 2 −4 | 2.0655 | 43.79 | 2 | 268.0 | 16.4 |
| −2 1 1 | 2.0604 | 43.91 | 2 | 202.4 | 9.3 |
| 1 −1 6 | 2.0446 | 44.26 | 2 | 181.8 | 7.4 |
| 2 −1 1 | 2.0427 | 44.31 | 2 | 133.5 | 4.0 |
| 2 1 2 | 2.0306 | 44.59 | 2 | 199.7 | 8.8 |
| 0 1 −7 | 2.0200 | 44.83 | 2 | 156.3 | 5.3 |
| 2 0 3 | 2.0200 | 44.83 | 2 | 118.0 | 3.0 |
| 2 −1 2 | 1.9837 | 45.70 | 2 | 157.3 | 5.1 |
| 1 1 7 | 1.9723 | 45.98 | 2 | 222.8 | 10.2 |
| 1 2 6 | 1.9624 | 46.22 | 2 | 107.5 | 2.3 |
| 1 3 0 | 1.9561 | 46.38 | 2 | 317.6 | 20.3 |
| 1 −3 0 | 1.9518 | 46.49 | 2 | 147.9 | 4.4 |
| −1 3 2 | 1.9483 | 46.58 | 2 | 219.4 | 9.6 |
| −1 2 6 | 1.9447 | 46.67 | 2 | 266.2 | 14.1 |
| −2 1 3 | 1.9441 | 46.68 | 2 | 154.6 | 4.7 |
| 0 0 8 | 1.9429 | 46.72 | 2 | 280.1 | 15.5 |
| 0 1 8 | 1.9370 | 46.87 | 2 | 187.1 | 6.9 |
| 0 3 −3 | 1.9206 | 47.29 | 2 | 264.7 | 13.5 |
| 0 3 5 | 1.9163 | 47.40 | 2 | 294.4 | 16.6 |
| 1 −3 1 | 1.9089 | 47.60 | 2 | 171.2 | 5.6 |
| 1 −2 5 | 1.9074 | 47.64 | 2 | 109.6 | 2.3 |
| 1 −1 7 | 1.8399 | 49.50 | 2 | 150.4 | 3.9 |
| 2 2 1 | 1.8251 | 49.93 | 2 | 146.6 | 3.7 |
| −2 2 1 | 1.8165 | 50.18 | 2 | 205.9 | 7.1 |
| 2 −2 0 | 1.8147 | 50.24 | 2 | 133.8 | 3.0 |
| 2 2 2 | 1.8062 | 50.49 | 2 | 146.7 | 3.6 |
| 1 2 7 | 1.8026 | 50.60 | 2 | 121.7 | 2.4 |
| 0 1 −8 | 1.7964 | 50.78 | 2 | 159.0 | 4.1 |
| 2 0 5 | 1.7961 | 50.79 | 2 | 183.0 | 5.5 |
| −2 2 2 | 1.7940 | 50.86 | 2 | 143.2 | 3.3 |
| 2 2 −1 | 1.7892 | 51.00 | 2 | 141.9 | 3.3 |
| −1 2 7 | 1.7870 | 51.07 | 2 | 122.2 | 2.4 |
| 0 2 8 | 1.7827 | 51.20 | 2 | 153.3 | 3.8 |
| 2 0 −5 | 1.7772 | 51.37 | 2 | 155.4 | 3.9 |
| 1 −3 3 | 1.7592 | 51.94 | 2 | 120.3 | 2.3 |
| −2 2 3 | 1.7497 | 52.24 | 2 | 161.1 | 4.0 |
| 2 2 −2 | 1.7385 | 52.60 | 2 | 174.2 | 4.6 |
| 0 2 −7 | 1.7307 | 52.86 | 2 | 240.6 | 8.6 |
| 2 2 4 | 1.7049 | 53.72 | 2 | 157.2 | 3.6 |
| 2 −2 3 | 1.6779 | 54.66 | 2 | 152.9 | 3.2 |
| −1 3 6 | 1.6559 | 55.45 | 2 | 163.4 | 3.6 |
| 0 4 1 | 1.6537 | 55.53 | 2 | 214.6 | 6.2 |
| 0 4 2 | 1.6501 | 55.66 | 2 | 166.1 | 3.7 |
| −1 2 8 | 1.6437 | 55.89 | 2 | 132.1 | 2.3 |
| 0 2 9 | 1.6231 | 56.67 | 2 | 217.3 | 6.0 |
| −1 1 9 | 1.6017 | 57.49 | 2 | 168.5 | 3.5 |
| 1 0 −9 | 1.5998 | 57.57 | 2 | 152.6 | 2.9 |
| 2 2 −4 | 1.5957 | 57.73 | 2 | 143.0 | 2.5 |
| 0 4 4 | 1.5906 | 57.93 | 2 | 134.0 | 2.2 |
| 2 1 −6 | 1.5773 | 58.47 | 2 | 226.7 | 6.1 |
| 1 3 7 | 1.5714 | 58.71 | 2 | 138.5 | 2.3 |
| 0 3 −6 | 1.5670 | 58.89 | 2 | 155.0 | 2.8 |
| 2 2 6 | 1.5529 | 59.48 | 2 | 164.6 | 3.1 |
| 2 3 2 | 1.5484 | 59.67 | 2 | 146.4 | 2.4 |
| −1 4 1 | 1.5445 | 59.84 | 2 | 153.1 | 2.6 |
| −2 1 7 | 1.5394 | 60.05 | 2 | 139.6 | 2.2 |
| 2 3 3 | 1.5267 | 60.60 | 2 | 169.3 | 3.1 |
| 2 −3 1 | 1.5214 | 60.84 | 2 | 153.1 | 2.5 |
| 1 1 −9 | 1.5106 | 61.32 | 2 | 211.4 | 4.8 |
| 1 4 −1 | 1.5086 | 61.41 | 2 | 144.7 | 2.2 |
| 1 4 4 | 1.4980 | 61.89 | 2 | 181.7 | 3.5 |
| 2 −1 7 | 1.4897 | 62.27 | 2 | 168.2 | 2.9 |
| 1 −2 8 | 1.4881 | 62.35 | 2 | 160.0 | 2.6 |
| −2 3 4 | 1.4796 | 62.75 | 2 | 151.3 | 2.3 |
| 1 3 8 | 1.4767 | 62.88 | 2 | 181.3 | 3.3 |
| 1 0 10 | 1.4695 | 63.23 | 2 | 183.4 | 3.4 |
| 1 −4 2 | 1.4694 | 63.23 | 2 | 198.8 | 3.9 |
| 2 1 8 | 1.4577 | 63.80 | 2 | 165.3 | 2.7 |
| 0 3 9 | 1.4562 | 63.87 | 2 | 150.2 | 2.2 |
| −2 3 5 | 1.4336 | 65.00 | 2 | 154.6 | 2.2 |
| 1 4 −4 | 1.3672 | 68.59 | 2 | 173.5 | 2.5 |
| 2 1 9 | 1.3638 | 68.78 | 2 | 178.2 | 2.7 |
| 3 0 −4 | 1.3580 | 69.12 | 2 | 181.1 | 2.7 |

### Limits

As a test, six supercells were drawn from the harmonic phonons' own distribution of displacements, with zero-point motion. This is the rms force that the harmonic constants miss in them, as a share of the whole, at the first of 100, 300 and 600 K where it passes 40%. A large share need not shift an element's mean frequency much.

| T (K) | All atoms of S58 | F | Cs | Po |
| --- | --- | --- | --- | --- |
| 100 | 29% | 31% | 41% | 25% |
| 300 | 65% | 70% | 80% | 47% |

Texture, absorption, anomalous scattering and diffuse scattering are left out. The peaks' angles have no error bar, since PET-MAD's relaxed structure is too far from DFT's for their lines to be compared. No thermal expansion could be calculated for S58, so its cell is the static one, and a warm sample's lines would shift. For these phonons DFT's structure of S58 was relaxed afresh in PET-MAD, which changed it by 6.6% in volume and up to 0.43 Å in an atom's place. Only the thermal motion and expansion come from the result, which can differ from the search's structure too. With the force constants interpolated between the supercell's own wave vectors, S58 has imaginary modes down to 0.50i THz, which are left out of any sum that meets them. At q = (−1/2, −1/2, 1/2) in the conventional cell's reciprocal axes, interpolation gives 0.50i THz, and a supercell that holds that wave vector gives 0.24 THz. So that mode is an artefact of the interpolation. False softness tends to overstate the atoms' thermal motion, and makes other values that hang on the lowest modes less sure. In S58 65% of the rms force at 300 K isn't harmonic, so its values at that temperature and above are rough. For Cs in S58 41% of the rms force isn't harmonic at 100 K, so that element's motion is rough from there. No separate long-range electric term is added to the phonons, so the splitting of longitudinal from transverse optical modes is missing at Γ and rough near it. No neutron scattering length is tabulated for Po in pymatgen, so there is no neutron pattern.

## Local structure and the atoms' vibrations of polymorph S58

The potential here is PET-MAD (pet-mad-s v1.6.0), an open one that learned r²SCAN and covers these elements. It has no spin–orbit coupling, and no bar covers that. Po is given a mass of 208.98, and the heat and damage of radioactive decay are left out.

Total scattering and X-ray absorption fine structure see distances between atoms, blurred by vibration. Neighbours tend to move together, so the blur is less than their separate motions would give. For two atoms joined by the unit vector d, the mean square relative displacement is σ² = d·U₁·d + d·U₂·d − 2⟨(d·u₁)(d·u₂)⟩, where U is an atom's own mean square displacement and the last term is summed over all the phonons with their phases.

### Polymorph S58

The phonons are PET-MAD's, from a supercell of 220 atoms and a mesh of 16×12×4 wave vectors. Distances are those of its static structure, with no thermal expansion.

#### Near contacts

Each row is a set of contacts that symmetry makes equal, in the first shell of its two elements. Two elements are listed if their shortest distance is within 1.25 times the larger of their nearest-neighbour distances. A shell ends at the widest gap in their distances that begins within 1.35 times the shortest. σ² is in Å². The last column is the share of the two atoms' separate motion at 300 K that their moving together removes.

| Pair | Length (Å) | In the primitive cell | σ² at 20 K | σ² at 100 K | σ² at 200 K | σ² at 300 K | σ² at 450 K | σ² at 600 K | Correlation |
| --- | --- | --- | --- | --- | --- | --- | --- | --- | --- |
| Cs–F | 2.879 | 1 | 0.0058 | 0.0079 | 0.0127 | 0.0181 | 0.0265 | 0.0350 | 78% |
| Cs–F | 2.882 | 1 | 0.0053 | 0.0079 | 0.0129 | 0.0184 | 0.0270 | 0.0357 | 71% |
| Cs–F | 2.917 | 1 | 0.0050 | 0.0082 | 0.0137 | 0.0197 | 0.0289 | 0.0383 | 67% |
| Cs–F | 2.924 | 1 | 0.0051 | 0.0084 | 0.0140 | 0.0202 | 0.0296 | 0.0392 | 69% |
| Cs–F | 2.941 | 1 | 0.0053 | 0.0104 | 0.0182 | 0.0265 | 0.0391 | 0.0518 | 72% |
| Cs–F | 2.948 | 1 | 0.0060 | 0.0082 | 0.0133 | 0.0190 | 0.0279 | 0.0369 | 67% |
| Cs–F | 2.951 | 1 | 0.0060 | 0.0084 | 0.0138 | 0.0198 | 0.0290 | 0.0383 | 64% |
| Cs–F | 2.964 | 1 | 0.0051 | 0.0087 | 0.0149 | 0.0215 | 0.0316 | 0.0418 | 59% |
| Cs–F | 2.992 | 1 | 0.0070 | 0.0115 | 0.0197 | 0.0286 | 0.0422 | 0.0559 | 45% |
| Cs–F | 3.008 | 1 | 0.0064 | 0.0091 | 0.0151 | 0.0217 | 0.0319 | 0.0422 | 64% |
| Cs–F | 3.025 | 1 | 0.0053 | 0.0108 | 0.0193 | 0.0281 | 0.0415 | 0.0551 | 58% |
| Cs–F | 3.037 | 1 | 0.0072 | 0.0122 | 0.0212 | 0.0309 | 0.0457 | 0.0606 | 49% |
| Cs–F | 3.037 | 1 | 0.0054 | 0.0114 | 0.0203 | 0.0297 | 0.0439 | 0.0582 | 47% |
| Cs–F | 3.039 | 1 | 0.0096 | 0.0168 | 0.0301 | 0.0441 | 0.0655 | 0.0870 | 63% |
| Cs–F | 3.040 | 1 | 0.0072 | 0.0106 | 0.0180 | 0.0260 | 0.0383 | 0.0508 | 66% |
| Cs–F | 3.088 | 1 | 0.0088 | 0.0188 | 0.0344 | 0.0507 | 0.0754 | 0.1002 | 60% |
| Cs–F | 3.160 | 1 | 0.0102 | 0.0206 | 0.0378 | 0.0557 | 0.0828 | 0.1101 | 59% |
| Cs–F | 3.164 | 1 | 0.0051 | 0.0109 | 0.0195 | 0.0285 | 0.0421 | 0.0558 | 43% |
| Cs–F | 3.178 | 1 | 0.0169 | 0.0479 | 0.0924 | 0.1376 | 0.2058 | 0.2740 | 30% |
| Cs–F | 3.195 | 1 | 0.0101 | 0.0210 | 0.0386 | 0.0569 | 0.0847 | 0.1126 | 39% |
| Cs–F | 3.198 | 1 | 0.0106 | 0.0230 | 0.0426 | 0.0629 | 0.0937 | 0.1246 | 38% |
| Cs–F | 3.277 | 1 | 0.0067 | 0.0180 | 0.0337 | 0.0498 | 0.0740 | 0.0984 | 21% |
| Cs–F | 3.281 | 1 | 0.0178 | 0.0519 | 0.1003 | 0.1495 | 0.2236 | 0.2978 | 31% |
| Cs–F | 3.281 | 1 | 0.0136 | 0.0313 | 0.0591 | 0.0877 | 0.1309 | 0.1742 | 23% |
| Cs–F | 3.295 | 1 | 0.0102 | 0.0262 | 0.0494 | 0.0732 | 0.1091 | 0.1451 | 18% |
| Cs–F | 3.316 | 1 | 0.0162 | 0.0423 | 0.0811 | 0.1207 | 0.1803 | 0.2401 | 13% |
| Cs–F | 3.322 | 1 | 0.0088 | 0.0169 | 0.0307 | 0.0451 | 0.0670 | 0.0890 | 41% |
| Cs–F | 3.344 | 1 | 0.0100 | 0.0231 | 0.0430 | 0.0636 | 0.0947 | 0.1260 | 21% |
| Cs–F | 3.345 | 1 | 0.0222 | 0.0730 | 0.1426 | 0.2130 | 0.3188 | 0.4248 | −2% |
| Cs–F | 3.443 | 1 | 0.0107 | 0.0258 | 0.0485 | 0.0717 | 0.1070 | 0.1423 | 15% |
| Cs–F | 3.446 | 1 | 0.0092 | 0.0204 | 0.0378 | 0.0557 | 0.0829 | 0.1102 | 38% |
| Cs–F | 3.447 | 1 | 0.0122 | 0.0316 | 0.0599 | 0.0888 | 0.1326 | 0.1764 | 11% |
| Cs–F | 3.455 | 1 | 0.0206 | 0.0692 | 0.1351 | 0.2017 | 0.3020 | 0.4023 | 5% |
| Cs–F | 3.466 | 1 | 0.0212 | 0.0736 | 0.1438 | 0.2148 | 0.3215 | 0.4283 | 10% |
| Cs–F | 3.479 | 1 | 0.0176 | 0.0489 | 0.0943 | 0.1404 | 0.2100 | 0.2796 | 4% |
| Cs–F | 3.479 | 1 | 0.0162 | 0.0499 | 0.0965 | 0.1438 | 0.2151 | 0.2864 | 8% |
| Cs–F | 3.511 | 1 | 0.0143 | 0.0408 | 0.0783 | 0.1165 | 0.1741 | 0.2319 | −5% |
| Cs–F | 3.530 | 1 | 0.0233 | 0.0774 | 0.1514 | 0.2262 | 0.3386 | 0.4511 | 1% |
| Cs–F | 3.575 | 1 | 0.0148 | 0.0433 | 0.0834 | 0.1240 | 0.1854 | 0.2469 | 3% |
| Cs–F | 3.645 | 1 | 0.0164 | 0.0471 | 0.0908 | 0.1352 | 0.2021 | 0.2691 | −9% |
| Po–F | 2.048 | 1 | 0.0020 | 0.0020 | 0.0022 | 0.0025 | 0.0032 | 0.0040 | 94% |
| Po–F | 2.075 | 1 | 0.0021 | 0.0021 | 0.0024 | 0.0028 | 0.0036 | 0.0045 | 94% |
| Po–F | 2.084 | 1 | 0.0021 | 0.0021 | 0.0024 | 0.0028 | 0.0036 | 0.0046 | 97% |
| Po–F | 2.105 | 1 | 0.0022 | 0.0023 | 0.0025 | 0.0030 | 0.0040 | 0.0050 | 98% |
| Po–F | 2.109 | 1 | 0.0022 | 0.0023 | 0.0026 | 0.0031 | 0.0041 | 0.0051 | 94% |
| Po–F | 2.110 | 1 | 0.0022 | 0.0023 | 0.0026 | 0.0031 | 0.0041 | 0.0052 | 95% |
| Po–F | 2.121 | 1 | 0.0023 | 0.0023 | 0.0027 | 0.0032 | 0.0043 | 0.0054 | 96% |
| Po–F | 2.127 | 1 | 0.0023 | 0.0024 | 0.0027 | 0.0032 | 0.0042 | 0.0054 | 98% |
| Po–F | 2.181 | 1 | 0.0025 | 0.0028 | 0.0035 | 0.0044 | 0.0060 | 0.0077 | 92% |
| Po–F | 2.182 | 1 | 0.0025 | 0.0028 | 0.0034 | 0.0043 | 0.0059 | 0.0076 | 91% |
| Po–F | 2.301 | 1 | 0.0033 | 0.0039 | 0.0053 | 0.0071 | 0.0100 | 0.0131 | 87% |
| Po–F | 2.504 | 1 | 0.0060 | 0.0091 | 0.0151 | 0.0217 | 0.0320 | 0.0423 | 57% |

Where a shell is narrow, a measurement sees its thermal σ² and the static variance of its lengths added together. By kind, and split at any gap of over 0.2 Å, these are:

| Pair | Contacts in the primitive cell | Mean length (Å) | Static variance (Å²) | Thermal σ² at 20 K (Å²) | At 300 K | Range of lengths (Å) | Range of σ² at 300 K |
| --- | --- | --- | --- | --- | --- | --- | --- |
| Cs–F | 40 | 3.213 | 0.0487 | 0.0109 | 0.0771 | 2.879 to 3.645 | 0.0181 to 0.2262 |
| Po–F from 2.05 Å | 11 | 2.131 | 0.0044 | 0.0023 | 0.0036 | 2.048 to 2.301 | 0.0025 to 0.0071 |
| Po–F from 2.50 Å | 1 | 2.504 | 0.0000 | 0.0060 | 0.0217 | 2.504 to 2.504 | 0.0217 to 0.0217 |

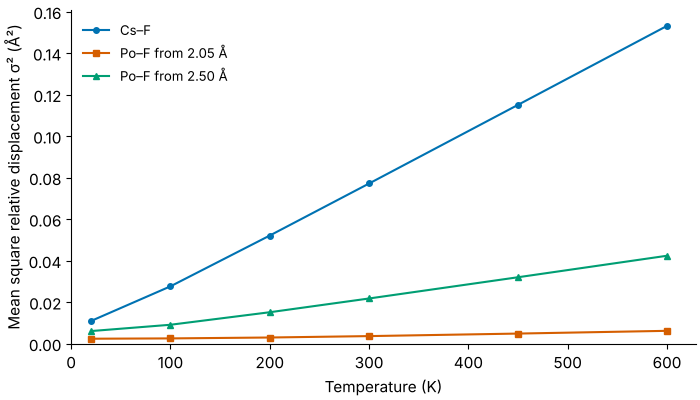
The mean σ² of each kind of near contact in S58. A stiff bond has a small value that rises slowly.

#### Pair distribution

Every pair within 13.5 Å adds a Gaussian of variance σ² at its distance. With ρᵢⱼ(r) the pairs of two elements per Å and per atom, each counted from both of its atoms, ρ the atoms per Å³ and w an element's weight, G(r) = Σ wᵢ·wⱼ·ρᵢⱼ(r)/(⟨w⟩²·r) − 4πr·ρ. Here ρ = 1/23.835. For X-rays w is taken as the atomic number. At 300 K, in 1/Å²:

| r (Å) | X-rays |
| --- | --- |
| 1.20 | −0.63 |
| 1.30 | −0.69 |
| 1.40 | −0.74 |
| 1.50 | −0.79 |
| 1.60 | −0.84 |
| 1.70 | −0.90 |
| 1.80 | −0.95 |
| 1.90 | −0.99 |
| 2.00 | −0.54 |
| 2.10 | 0.82 |
| 2.20 | −0.32 |
| 2.30 | −0.95 |
| 2.40 | −1.09 |
| 2.50 | −1.13 |
| 2.60 | −1.11 |
| 2.70 | −1.01 |
| 2.80 | −0.67 |
| 2.90 | 0.85 |
| 3.00 | 1.54 |
| 3.10 | −0.12 |
| 3.20 | −0.78 |
| 3.30 | −0.83 |
| 3.40 | −0.75 |
| 3.50 | −0.68 |
| 3.60 | −0.68 |
| 3.70 | −0.59 |
| 3.80 | −0.33 |
| 3.90 | −0.04 |
| 4.00 | 0.30 |
| 4.10 | 0.81 |
| 4.20 | 1.29 |
| 4.30 | 1.54 |
| 4.40 | 1.63 |
| 4.50 | 1.57 |
| 4.60 | 1.27 |
| 4.70 | 0.90 |
| 4.80 | 0.69 |
| 4.90 | 0.59 |
| 5.00 | 0.40 |
| 5.10 | 0.16 |
| 5.20 | −0.08 |
| 5.30 | −0.34 |
| 5.40 | −0.61 |
| 5.50 | −0.83 |
| 5.60 | −0.99 |
| 5.70 | −1.09 |
| 5.80 | −1.16 |
| 5.90 | −1.20 |
| 6.00 | −1.20 |
| 6.10 | −1.08 |
| 6.20 | −0.86 |
| 6.30 | −0.59 |
| 6.40 | −0.32 |
| 6.50 | −0.03 |
| 6.60 | 0.22 |
| 6.70 | 0.34 |
| 6.80 | 0.29 |
| 6.90 | 0.14 |
| 7.00 | −0.05 |
| 7.10 | −0.24 |
| 7.20 | −0.39 |
| 7.30 | −0.37 |
| 7.40 | −0.18 |
| 7.50 | 0.12 |
| 7.60 | 0.46 |
| 7.70 | 0.84 |
| 7.80 | 1.32 |
| 7.90 | 1.85 |
| 8.00 | 2.25 |

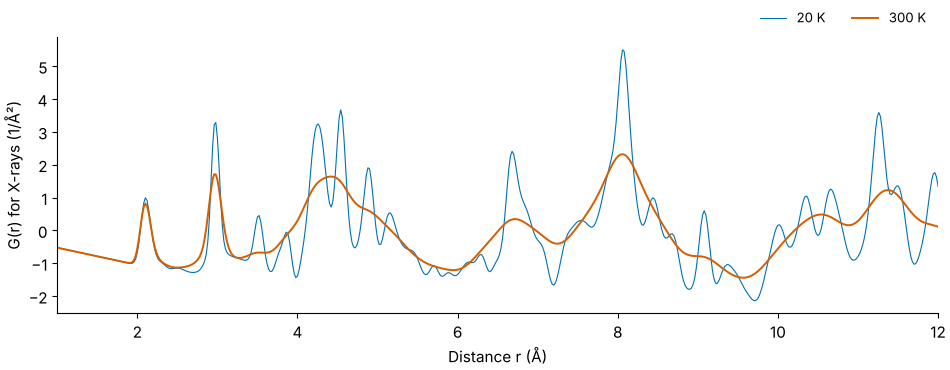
The reduced pair distribution function of S58 at 20 and 300 K, weighted for X-rays. The peaks' widths come from harmonic vibration alone, with no instrument's blur.

#### Kinetic energies and isotopes

An atom's kinetic energy K is half of its share of every mode's energy, and its mean force constant is its mass times its mean square angular frequency. K exceeds the classical 3kT/2 by an amount that, when hot, goes as the force constant over the mass, so among one element's sites the stiffest draws the heavy isotopes most. Modes too soft to count elsewhere are given their classical energy here. For a nominal isotope one unit heavier than the element's mean mass m, whether or not it has one, ln β = (K/kT − 3/2)/(m + 1), to first order in the mass. For the first site below at 300 K that is (46.235/25.852 − 1.5)/(19.00 + 1) = 14.42×10⁻³. Between two phases at equilibrium the difference of their 1000 ln β is the vibrational part of the fractionation, per thousand. In the heaviest elements the nucleus's size matters more.

| Element | Atoms | Nearest neighbour (Å) | K at 20 K (meV) | K at 300 K | K at 600 K | Force constant (N/m) | 1000 ln β at 300 K | At 600 K |
| --- | --- | --- | --- | --- | --- | --- | --- | --- |
| F | 1 | 2.048 | 26.670 | 46.235 | 81.477 | 120 | 14.42 | 3.79 |
| F | 1 | 2.110 | 22.466 | 44.440 | 80.516 | 91 | 10.95 | 2.86 |
| F | 1 | 2.121 | 23.564 | 44.639 | 80.612 | 93 | 11.34 | 2.96 |
| F | 1 | 2.301 | 18.313 | 42.410 | 79.422 | 57 | 7.03 | 1.80 |
| F | 1 | 2.181 | 20.754 | 43.698 | 80.115 | 78 | 9.52 | 2.47 |
| F | 1 | 2.182 | 20.722 | 43.670 | 80.100 | 78 | 9.46 | 2.46 |
| F | 1 | 2.105 | 22.670 | 44.399 | 80.487 | 90 | 10.87 | 2.84 |
| F | 1 | 2.084 | 21.348 | 44.507 | 80.572 | 93 | 11.08 | 2.92 |
| F | 1 | 2.109 | 22.447 | 44.463 | 80.529 | 91 | 11.00 | 2.88 |
| F | 1 | 2.075 | 23.859 | 45.167 | 80.912 | 103 | 12.36 | 3.25 |
| F | 1 | 2.504 | 12.582 | 40.302 | 78.325 | 23 | 2.95 | 0.74 |
| F | 1 | 2.127 | 22.554 | 44.300 | 80.432 | 88 | 10.68 | 2.78 |
| Cs | 1 | 2.941 | 6.241 | 39.141 | 77.738 | 38 | 0.10 | 0.03 |
| Cs | 1 | 2.992 | 6.122 | 39.115 | 77.725 | 36 | 0.10 | 0.02 |
| Cs | 1 | 2.879 | 5.341 | 39.046 | 77.691 | 28 | 0.08 | 0.02 |
| Cs | 1 | 2.917 | 6.842 | 39.228 | 77.782 | 48 | 0.13 | 0.03 |
| Po | 1 | 2.048 | 11.603 | 41.203 | 78.824 | 427 | not calculated | not calculated |
| Po | 1 | 2.950 | 6.714 | 39.261 | 77.798 | 80 | not calculated | not calculated |
| Po | 1 | 2.504 | 7.118 | 39.317 | 77.827 | 90 | not calculated | not calculated |
| Po | 1 | 2.075 | 12.284 | 41.233 | 78.833 | 429 | not calculated | not calculated |

### Limits

As a test, six supercells were drawn from the harmonic phonons' own distribution of displacements, with zero-point motion. This is the rms force that the harmonic constants miss in them, as a share of the whole, at the first of 100, 300 and 600 K where it passes 40%. A large share need not shift an element's mean frequency much.

| T (K) | All atoms of S58 | F | Cs | Po |
| --- | --- | --- | --- | --- |
| 100 | 29% | 31% | 41% | 25% |
| 300 | 65% | 70% | 80% | 47% |

The motion is harmonic, so the peaks are symmetric. These values have no error bar of their own. For these phonons DFT's structure of S58 was relaxed afresh in PET-MAD, which changed it by 6.6% in volume and up to 0.43 Å in an atom's place. The phonons are those of the result, which can differ from the search's structure too. With the force constants interpolated between the supercell's own wave vectors, S58 has imaginary modes down to 0.50i THz, which are left out of any sum that meets them. At q = (−1/2, −1/2, 1/2) in the conventional cell's reciprocal axes, interpolation gives 0.50i THz, and a supercell that holds that wave vector gives 0.24 THz. So that mode is an artefact of the interpolation. False softness tends to overstate the atoms' thermal motion, and makes other values that hang on the lowest modes less sure. In S58 65% of the rms force at 300 K isn't harmonic, so its values at that temperature and above are rough. For Cs in S58 41% of the rms force isn't harmonic at 100 K, so that element's motion is rough from there. No separate long-range electric term is added to the phonons, so the splitting of longitudinal from transverse optical modes is missing at Γ and rough near it. No neutron scattering length is tabulated for Po in pymatgen, so no G(r) is given for neutrons.

## Carrier masses of CsPoF3 (S58)

The bands are VASP's, in r²SCAN, with a Hubbard U where the polymorph has one.

The values are those of state S58, which stands for the polymorph.

### The bands

The cell, in Å, is the one relaxed in r²SCAN+rVV10, with 20 atoms. Tensors below are in its Cartesian frame, directions in square brackets are the nearest short multiples of its vectors, within 8°, and k-points are fractions of its reciprocal vectors.

```
    4.3666     0.0150    -0.0069
    0.0055     6.6158    -0.1823
   -0.1537    -1.7381    15.5969
```

The density was found in r²SCAN without spin–orbit coupling, in VASP, with plane waves to 500 eV on a 6×4×2 mesh. rVV10, which serves the forces, is left out.

VASP printed these iterations, with the energy, its change and the residuals:

```
       N       E                     dE             d eps       ncg     rms          rms(c)
DAV:   1    -0.428880696569E+03   -0.42888E+03   -0.36523E+00  9440   0.169E+01    0.264E+00
DAV:   2    -0.428875441484E+03    0.52551E-02   -0.40877E-01 11416   0.633E+00    0.219E+00
DAV:   3    -0.428868802005E+03    0.66395E-02   -0.66632E-02 11840   0.253E+00    0.101E+00
DAV:   4    -0.428868606825E+03    0.19518E-03   -0.16587E-02 11432   0.117E+00    0.438E-01
DAV:   5    -0.428868094814E+03    0.51201E-03   -0.20413E-03 11176   0.357E-01    0.163E-01
DAV:   6    -0.428868016676E+03    0.78138E-04   -0.95480E-04 10456   0.304E-01    0.533E-02
DAV:   7    -0.428868101248E+03   -0.84571E-04   -0.24772E-04  7840   0.115E-01    0.266E-02
DAV:   8    -0.428868093230E+03    0.80175E-05   -0.31952E-05  4728   0.737E-02    0.128E-02
DAV:   9    -0.428868068174E+03    0.25056E-04   -0.41577E-05  4792   0.620E-02    0.104E-02
DAV:  10    -0.428868060682E+03    0.74921E-05   -0.36082E-05  4368   0.730E-02    0.383E-03
DAV:  11    -0.428868063854E+03   -0.31718E-05   -0.21374E-05  4368   0.449E-02
   1 F= -.42886806E+03 E0= -.42886806E+03  d E =-.132617E-56
```

Transport needs the bands' slopes within a few kT of each edge, which a uniform mesh smooths over where a valley is narrow. So the levels were found on a 10×6×4 mesh, and its spacing was then halved, up to three times, wherever a band bends sharply near an edge. That gave 518 distinct k-points, 124 of them on the uniform mesh. 1 valence and 1 conduction bands come within 1.2 eV of the edges, and BoltzTraP2 fitted each by a Fourier series that reaches 230 Å in real space. The density, the levels and the fit took 2498 s on 16 CPUs (AMD EPYC).

These are the levels in eV that VASP returned at the 160 k-points that come nearest to either edge, with the nearest first. V1 is the highest valence level and C1 the lowest conduction level.

| k | V1 | C1 |
| --- | --- | --- |
| (0, 0.5, 0) | 2.2154 | 2.9358 |
| (0, 0, 0.5) | 2.1596 | 2.9318 |
| (0, 0.5, 0.125) | 2.2153 | 2.9357 |
| (0, 0, 0.438) | 2.1596 | 2.9319 |
| (0, 0.042, 0.5) | 2.1605 | 2.9320 |
| (0, 0.5, 0.25) | 2.2151 | 2.9354 |
| (0, 0.042, 0.438) | 2.1605 | 2.9321 |
| (0, 0.042, −0.438) | 2.1605 | 2.9322 |
| (0, 0, 0.375) | 2.1595 | 2.9323 |
| (0, 0.5, 0.5) | 2.2148 | 2.9351 |
| (0, 0.5, 0.375) | 2.2148 | 2.9352 |
| (0, 0.042, 0.375) | 2.1604 | 2.9324 |
| (0, 0.083, 0.5) | 2.1631 | 2.9326 |
| (0, 0.083, 0.438) | 2.1630 | 2.9326 |
| (0, 0.042, −0.375) | 2.1604 | 2.9327 |
| (0, 0.083, 0.375) | 2.1630 | 2.9328 |
| (0, 0, 0.312) | 2.1595 | 2.9329 |
| (0, 0.042, 0.312) | 2.1603 | 2.9329 |
| (0, 0.083, −0.438) | 2.1631 | 2.9329 |
| (0, 0.042, −0.312) | 2.1604 | 2.9333 |
| (0, 0.083, 0.312) | 2.1629 | 2.9333 |
| (0, 0.083, −0.375) | 2.1631 | 2.9334 |
| (0, 0.125, 0.438) | 2.1672 | 2.9334 |
| (0, 0.125, 0.5) | 2.1672 | 2.9334 |
| (0, 0.125, 0.375) | 2.1671 | 2.9335 |
| (0, 0, 0.25) | 2.1594 | 2.9336 |
| (0, 0.042, 0.25) | 2.1603 | 2.9336 |
| (0, 0.125, −0.438) | 2.1672 | 2.9338 |
| (0, 0.083, 0.25) | 2.1629 | 2.9339 |
| (0, 0.042, −0.25) | 2.1603 | 2.9339 |
| (0, 0.125, 0.312) | 2.1671 | 2.9339 |
| (0, 0.083, −0.312) | 2.1630 | 2.9340 |
| (0, 0, 0.188) | 2.1593 | 2.9342 |
| (0, 0.042, 0.188) | 2.1602 | 2.9342 |
| (0, 0.167, 0.438) | 2.1726 | 2.9342 |
| (0, 0.167, 0.5) | 2.1727 | 2.9343 |
| (0, 0.167, 0.375) | 2.1726 | 2.9343 |
| (0, 0.125, −0.375) | 2.1672 | 2.9343 |
| (0, 0.125, 0.25) | 2.1671 | 2.9345 |
| (0, 0.042, −0.188) | 2.1602 | 2.9346 |
| (0, 0.083, 0.188) | 2.1628 | 2.9346 |
| (0, 0.167, 0.312) | 2.1726 | 2.9346 |
| (0, 0.083, −0.25) | 2.1630 | 2.9347 |
| (0, 0.167, −0.438) | 2.1727 | 2.9347 |
| (0, 0, 0.125) | 2.1593 | 2.9348 |
| (0, 0.042, 0.125) | 2.1601 | 2.9348 |
| (0, 0.125, −0.312) | 2.1672 | 2.9349 |
| (0, 0.208, 0.375) | 2.1791 | 2.9349 |
| (0, 0.208, 0.438) | 2.1791 | 2.9349 |
| (0, 0.167, 0.25) | 2.1726 | 2.9351 |
| (0, 0.042, −0.125) | 2.1602 | 2.9351 |
| (0, 0.125, 0.188) | 2.1670 | 2.9351 |
| (0, 0.208, 0.5) | 2.1792 | 2.9351 |
| (0, 0.083, 0.125) | 2.1628 | 2.9352 |
| (0, 0.167, −0.375) | 2.1728 | 2.9352 |
| (0, 0.417, 0.375) | 2.2108 | 2.9352 |
| (0, 0, 0.062) | 2.1592 | 2.9352 |
| (0, 0.208, 0.312) | 2.1791 | 2.9352 |
| (0, 0, 0) | 2.1592 | 2.9353 |
| (0, 0.042, 0.062) | 2.1601 | 2.9353 |
| (0, 0.083, −0.188) | 2.1629 | 2.9353 |
| (0, 0.25, 0.375) | 2.1862 | 2.9354 |
| (0, 0.417, 0.25) | 2.2110 | 2.9354 |
| (0, 0.417, 0.5) | 2.2108 | 2.9354 |
| (0, 0.042, −0.062) | 2.1601 | 2.9354 |
| (0, 0.333, 0.375) | 2.2002 | 2.9355 |
| (0, 0.042, 0) | 2.1601 | 2.9355 |
| (0, 0.208, −0.438) | 2.1792 | 2.9355 |
| (0, 0.25, 0.5) | 2.1862 | 2.9356 |
| (0, 0.125, −0.25) | 2.1672 | 2.9356 |
| (0, 0.208, 0.25) | 2.1791 | 2.9356 |
| (0, 0.25, 0.312) | 2.1862 | 2.9356 |
| (0, 0.083, −0.125) | 2.1628 | 2.9357 |
| (0, 0.083, 0.062) | 2.1628 | 2.9357 |
| (0, 0.167, 0.188) | 2.1726 | 2.9357 |
| (0, 0.417, 0) | 2.2114 | 2.9363 |
| (0, 0.417, −0.125) | 2.2114 | 2.9365 |
| (0, 0.333, 0.25) | 2.2003 | 2.9358 |
| (0, 0.333, 0.5) | 2.2002 | 2.9358 |
| (0, 0.417, 0.125) | 2.2113 | 2.9358 |
| (0, 0.417, −0.375) | 2.2110 | 2.9358 |
| (0, 0.125, 0.125) | 2.1670 | 2.9358 |
| (0, 0.25, 0.25) | 2.1862 | 2.9359 |
| (0, 0.167, −0.312) | 2.1728 | 2.9359 |
| (0, 0.417, −0.25) | 2.2112 | 2.9363 |
| (0, 0.083, 0) | 2.1628 | 2.9360 |
| (0, 0.083, −0.062) | 2.1628 | 2.9360 |
| (0, 0.208, −0.375) | 2.1793 | 2.9360 |
| (0, 0.292, 0.25) | 2.1935 | 2.9360 |
| (0, 0.125, −0.188) | 2.1672 | 2.9361 |
| (0, 0.208, 0.188) | 2.1792 | 2.9362 |
| (0, 0.167, 0.125) | 2.1726 | 2.9363 |
| (0, 0.125, 0.062) | 2.1670 | 2.9363 |
| (0, 0.25, 0.188) | 2.1863 | 2.9364 |
| (0, 0.292, 0.188) | 2.1936 | 2.9364 |
| (0, 0.167, −0.25) | 2.1728 | 2.9365 |
| (0, 0.125, −0.125) | 2.1671 | 2.9365 |
| (0, 0.25, −0.375) | 2.1864 | 2.9366 |
| (0, 0.333, 0.125) | 2.2006 | 2.9366 |
| (0, 0.333, −0.375) | 2.2004 | 2.9366 |
| (0, 0.125, 0) | 2.1671 | 2.9366 |
| (0, 0.208, −0.312) | 2.1793 | 2.9366 |
| (0, 0.125, −0.062) | 2.1671 | 2.9367 |
| (0, 0.208, 0.125) | 2.1792 | 2.9368 |
| (0, 0.167, 0.062) | 2.1726 | 2.9369 |
| (0, 0.292, 0.125) | 2.1937 | 2.9369 |
| (0, 0.25, 0.125) | 2.1864 | 2.9370 |
| (0, 0.167, −0.188) | 2.1728 | 2.9370 |
| (0, 0.208, −0.25) | 2.1793 | 2.9372 |
| (0, 0.167, 0) | 2.1727 | 2.9373 |
| (0, 0.167, −0.125) | 2.1727 | 2.9373 |
| (0, 0.208, 0.062) | 2.1793 | 2.9373 |
| (0, 0.333, 0) | 2.2008 | 2.9374 |
| (0, 0.333, −0.25) | 2.2006 | 2.9374 |
| (0, 0.167, −0.062) | 2.1727 | 2.9374 |
| (0, 0.292, 0.062) | 2.1938 | 2.9374 |
| (0, 0.25, 0.062) | 2.1865 | 2.9375 |
| (0, 0.25, −0.25) | 2.1865 | 2.9376 |
| (0, 0.208, −0.188) | 2.1794 | 2.9376 |
| (0, 0.333, −0.125) | 2.2008 | 2.9377 |
| (0, 0.208, 0) | 2.1793 | 2.9377 |
| (0, 0.292, 0) | 2.1939 | 2.9378 |
| (0, 0.25, 0) | 2.1865 | 2.9379 |
| (0, 0.208, −0.125) | 2.1794 | 2.9379 |
| (0, 0.208, −0.062) | 2.1794 | 2.9379 |
| (0, 0.292, −0.062) | 2.1939 | 2.9380 |
| (0, 0.25, −0.062) | 2.1866 | 2.9381 |
| (0, 0.25, −0.125) | 2.1866 | 2.9382 |
| (0.05, 0.5, 0) | 2.2035 | 3.0439 |
| (0.05, 0.5, 0.125) | 2.2034 | 3.0438 |
| (0.05, 0.5, −0.125) | 2.2034 | 3.0437 |
| (0.05, 0.5, 0.25) | 2.2032 | 3.0435 |
| (0.05, 0.5, −0.25) | 2.2032 | 3.0435 |
| (0.05, 0.5, 0.375) | 2.2030 | 3.0433 |
| (0.05, 0.5, −0.375) | 2.2030 | 3.0432 |
| (0.05, 0.5, 0.5) | 2.2029 | 3.0431 |
| (0.05, −0.417, 0) | 2.2019 | 3.0461 |
| (0.05, −0.417, 0.125) | 2.2018 | 3.0464 |
| (0.05, −0.417, −0.125) | 2.2018 | 3.0457 |
| (0.05, −0.417, 0.25) | 2.2016 | 3.0462 |
| (0.05, −0.417, −0.25) | 2.2015 | 3.0453 |
| (0.05, −0.417, 0.375) | 2.2013 | 3.0459 |
| (0.05, −0.417, −0.375) | 2.2013 | 3.0452 |
| (0.05, −0.417, 0.5) | 2.2012 | 3.0454 |
| (0.05, 0.417, 0) | 2.1972 | 3.0431 |
| (0.05, 0.417, −0.125) | 2.1972 | 3.0432 |
| (0.05, 0.417, 0.125) | 2.1971 | 3.0427 |
| (0.05, 0.417, −0.25) | 2.1970 | 3.0429 |
| (0.05, 0.417, 0.25) | 2.1968 | 3.0421 |
| (0.05, 0.417, −0.375) | 2.1968 | 3.0424 |
| (0.05, 0.417, 0.375) | 2.1967 | 3.0418 |
| (0.05, 0.417, 0.5) | 2.1967 | 3.0419 |
| (0.05, −0.333, 0) | 2.1929 | 3.0489 |
| (0.05, −0.333, 0.125) | 2.1929 | 3.0493 |
| (0.05, −0.333, −0.125) | 2.1928 | 3.0481 |
| (0.05, −0.333, 0.25) | 2.1927 | 3.0492 |
| (0.05, −0.333, −0.25) | 2.1925 | 3.0475 |
| (0.05, −0.333, 0.375) | 2.1924 | 3.0485 |
| (0.05, −0.333, 0.5) | 2.1923 | 3.0477 |
| (0.05, −0.333, −0.375) | 2.1923 | 3.0473 |

BoltzTraP2 returned 2.2154 eV for the valence band's top and 2.9318 eV for the conduction band's bottom. Their difference is a gap of 0.716 eV, against 0.701 eV in the run that relaxed the cell, which had rVV10 and other settings. A semilocal gap is too narrow, and a hybrid functional widens it by mixing in exact exchange. In separate runs in our DFT code, the dielectric-dependent hybrid of r²SCAN made this state's gap 1.637 eV wider than r²SCAN did, so for transport the two sides were moved that much further apart. That matters only for carriers that heat excites across it, and leaves the masses as they are.

A series can swing between its points, so 40 further k-points beside the edges were calculated and kept out of the fit:

| k | V1 calculated | V1 fitted | C1 calculated | C1 fitted |
| --- | --- | --- | --- | --- |
| (0.007, −0.005, 0.011) | 2.1590 | 2.1590 | 2.9376 | 2.9376 |
| (0.005, 0.026, −0.028) | 2.1594 | 2.1593 | 2.9366 | 2.9365 |
| (−0.019, 0.016, 0.071) | 2.1578 | 2.1578 | 2.9519 | 2.9519 |
| (−0.035, 0.068, −0.057) | 2.1572 | 2.1571 | 2.9930 | 2.9931 |
| (0.007, −0.005, 0.261) | 2.1592 | 2.1592 | 2.9358 | 2.9358 |
| (0.005, 0.026, 0.222) | 2.1595 | 2.1595 | 2.9350 | 2.9350 |
| (−0.019, 0.016, 0.321) | 2.1581 | 2.1581 | 2.9496 | 2.9495 |
| (−0.035, 0.068, 0.193) | 2.1572 | 2.1572 | 2.9915 | 2.9916 |
| (0.007, −0.005, −0.489) | 2.1594 | 2.1594 | 2.9341 | 2.9341 |
| (0.005, 0.026, 0.472) | 2.1597 | 2.1598 | 2.9331 | 2.9331 |
| (−0.019, 0.016, −0.429) | 2.1582 | 2.1582 | 2.9489 | 2.9489 |
| (−0.035, 0.068, 0.443) | 2.1574 | 2.1574 | 2.9896 | 2.9897 |
| (0.007, 0.162, 0.261) | 2.1711 | 2.1711 | 2.9368 | 2.9368 |
| (0.005, 0.193, 0.222) | 2.1761 | 2.1761 | 2.9366 | 2.9366 |
| (−0.019, 0.183, 0.321) | 2.1748 | 2.1749 | 2.9526 | 2.9526 |
| (−0.035, 0.235, 0.193) | 2.1810 | 2.1810 | 2.9943 | 2.9944 |
| (0.007, 0.162, −0.489) | 2.1713 | 2.1712 | 2.9361 | 2.9361 |
| (0.005, 0.193, 0.472) | 2.1761 | 2.1761 | 2.9356 | 2.9356 |
| (−0.019, 0.183, −0.429) | 2.1749 | 2.1750 | 2.9530 | 2.9531 |
| (−0.035, 0.235, 0.443) | 2.1808 | 2.1808 | 2.9935 | 2.9938 |
| (0.007, 0.329, 0.011) | 2.1992 | 2.1992 | 2.9392 | 2.9393 |
| (0.005, 0.359, −0.028) | 2.2042 | 2.2042 | 2.9381 | 2.9384 |
| (−0.019, 0.349, 0.071) | 2.2028 | 2.2029 | 2.9542 | 2.9548 |
| (−0.035, 0.401, −0.057) | 2.2059 | 2.2059 | 2.9930 | 2.9936 |
| (0.007, 0.329, 0.261) | 2.1988 | 2.1987 | 2.9377 | 2.9377 |
| (0.005, 0.359, 0.222) | 2.2038 | 2.2038 | 2.9368 | 2.9370 |
| (−0.019, 0.349, 0.321) | 2.2024 | 2.2024 | 2.9530 | 2.9535 |
| (−0.035, 0.401, 0.193) | 2.2056 | 2.2057 | 2.9920 | 2.9926 |
| (0.007, 0.495, 0.011) | 2.2151 | 2.2151 | 2.9380 | 2.9382 |
| (0.005, −0.474, −0.028) | 2.2149 | 2.2149 | 2.9371 | 2.9372 |
| (−0.019, −0.484, 0.071) | 2.2133 | 2.2133 | 2.9520 | 2.9526 |
| (−0.035, −0.432, −0.057) | 2.2054 | 2.2055 | 2.9900 | 2.9907 |
| (0.007, 0.495, 0.261) | 2.2148 | 2.2148 | 2.9376 | 2.9377 |
| (0.005, −0.474, 0.222) | 2.2147 | 2.2147 | 2.9370 | 2.9371 |
| (−0.019, −0.484, 0.321) | 2.2129 | 2.2129 | 2.9515 | 2.9521 |
| (−0.035, −0.432, 0.193) | 2.2053 | 2.2054 | 2.9902 | 2.9909 |
| (0.007, 0.495, −0.489) | 2.2145 | 2.2145 | 2.9373 | 2.9375 |
| (0.005, −0.474, 0.472) | 2.2143 | 2.2144 | 2.9364 | 2.9366 |
| (−0.019, −0.484, −0.429) | 2.2127 | 2.2128 | 2.9512 | 2.9519 |
| (−0.035, −0.432, 0.443) | 2.2049 | 2.2050 | 2.9893 | 2.9900 |

Over all the bands, weighted by how near each level is to its edge, the root mean square miss is 0.2 meV. The series doesn't overshoot the calculated edges.

### Valleys and band edges

A valley is a minimum of a band's distance from the gap. Minima with a barrier of under 15 meV between them count as one valley, which is placed at a point of symmetry if it holds one, and its depth is that of its lowest point. These lie within 0.3 eV of their edge. Copies are those that symmetry makes, less any that are joined in that way, and more copies or bands hold more carriers at the same energy.

| Carriers | k | Depth (eV) | Copies | Bands |
| --- | --- | --- | --- | --- |
| holes | (0, 0.5, 0) | 0.000 | 1 | 1 |
| electrons | (0, 0, 0.5) | 0.000 | 1 | 1 |

The highest valence band is 1.16 eV wide among the calculated points, and the lowest conduction band 1.51 eV.

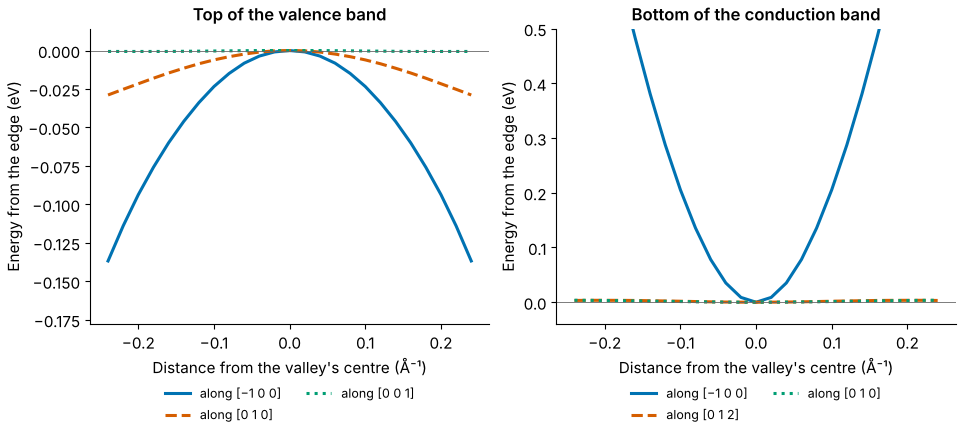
The interpolated bands of CsPoF3 (S58) near each edge, in r²SCAN, along the three principal axes of that side's conductivity. Thick lines are the band at the edge, and thin ones any of the next three that come into view. The two panels have their own scales.

The band at the holes' edge, in eV from that edge, through k = (0, 0.5, 0):

| Distance (Å⁻¹) | Along [−1 0 0] | Along [0 1 0] | Along [0 0 1] |
| --- | --- | --- | --- |
| −0.24 | −0.1368 | −0.0289 | −0.0006 |
| −0.22 | −0.1140 | −0.0252 | −0.0006 |
| −0.20 | −0.0937 | −0.0216 | −0.0006 |
| −0.18 | −0.0759 | −0.0180 | −0.0006 |
| −0.16 | −0.0600 | −0.0146 | −0.0006 |
| −0.14 | −0.0461 | −0.0115 | −0.0005 |
| −0.12 | −0.0339 | −0.0086 | −0.0004 |
| −0.10 | −0.0234 | −0.0061 | −0.0003 |
| −0.08 | −0.0149 | −0.0040 | −0.0002 |
| −0.06 | −0.0082 | −0.0023 | −0.0001 |
| −0.04 | −0.0036 | −0.0010 | 0.0000 |
| −0.02 | −0.0009 | −0.0002 | 0.0000 |
| 0.00 | 0.0000 | 0.0000 | 0.0000 |
| 0.02 | −0.0009 | −0.0002 | 0.0000 |
| 0.04 | −0.0036 | −0.0010 | 0.0000 |
| 0.06 | −0.0082 | −0.0023 | −0.0001 |
| 0.08 | −0.0149 | −0.0040 | −0.0002 |
| 0.10 | −0.0234 | −0.0061 | −0.0003 |
| 0.12 | −0.0339 | −0.0086 | −0.0004 |
| 0.14 | −0.0461 | −0.0115 | −0.0005 |
| 0.16 | −0.0600 | −0.0146 | −0.0006 |
| 0.18 | −0.0759 | −0.0180 | −0.0006 |
| 0.20 | −0.0937 | −0.0216 | −0.0006 |
| 0.22 | −0.1140 | −0.0252 | −0.0006 |
| 0.24 | −0.1368 | −0.0289 | −0.0006 |

Its rise is its mean move away from the gap at ±0.04 Å⁻¹, and a parabola has m/mₑ = 3.81 eV Å² × k² over that rise. These masses are the fitted series' at this one point, and the next section's average over all the warm carriers.

| Along | Rise (meV) | Mass (mₑ) |
| --- | --- | --- |
| [−1 0 0] | 3.60 | 1.7 |
| [0 1 0] | 1.00 | 6.1 |
| [0 0 1] | 0.00 | flat |

The band at the electrons' edge, in eV from that edge, through k = (0, 0, 0.5):

| Distance (Å⁻¹) | Along [−1 0 0] | Along [0 1 2] | Along [0 1 0] |
| --- | --- | --- | --- |
| −0.24 | 0.9139 | 0.0032 | 0.0036 |
| −0.22 | 0.8143 | 0.0035 | 0.0034 |
| −0.20 | 0.7059 | 0.0035 | 0.0031 |
| −0.18 | 0.5942 | 0.0034 | 0.0028 |
| −0.16 | 0.4842 | 0.0032 | 0.0024 |
| −0.14 | 0.3809 | 0.0027 | 0.0020 |
| −0.12 | 0.2876 | 0.0023 | 0.0016 |
| −0.10 | 0.2055 | 0.0018 | 0.0012 |
| −0.08 | 0.1355 | 0.0012 | 0.0008 |
| −0.06 | 0.0781 | 0.0007 | 0.0005 |
| −0.04 | 0.0352 | 0.0003 | 0.0002 |
| −0.02 | 0.0088 | 0.0001 | 0.0000 |
| 0.00 | 0.0000 | 0.0000 | 0.0000 |
| 0.02 | 0.0088 | 0.0001 | 0.0000 |
| 0.04 | 0.0352 | 0.0003 | 0.0002 |
| 0.06 | 0.0781 | 0.0007 | 0.0005 |
| 0.08 | 0.1355 | 0.0012 | 0.0008 |
| 0.10 | 0.2055 | 0.0018 | 0.0012 |
| 0.12 | 0.2876 | 0.0023 | 0.0016 |
| 0.14 | 0.3809 | 0.0027 | 0.0020 |
| 0.16 | 0.4842 | 0.0032 | 0.0024 |
| 0.18 | 0.5942 | 0.0034 | 0.0028 |
| 0.20 | 0.7059 | 0.0035 | 0.0031 |
| 0.22 | 0.8143 | 0.0035 | 0.0034 |
| 0.24 | 0.9139 | 0.0032 | 0.0036 |

Its rises and masses are found in the same way.

| Along | Rise (meV) | Mass (mₑ) |
| --- | --- | --- |
| [−1 0 0] | 35.20 | 0.17 |
| [0 1 2] | 0.30 | 20 |
| [0 1 0] | 0.20 | flat |

### Effective masses

The mass that counts for conduction averages over every valley and band that the carriers occupy. With one time τ between collisions, σ = ne²τ/m, so the calculated σ/τ and n give the tensor 1/m without any knowledge of τ.

For holes at 300 K, BoltzTraP2 returned these densities and conductivities, with σ/τ in 10¹⁶ S/(m s):

| Fermi level into the band (eV) | Holes per cm³ | xx | xy | xz | yy | yz | zz |
| --- | --- | --- | --- | --- | --- | --- | --- |
| −0.260 | 1.09×10¹⁶ | 0.0188 | −0.0007 | 0.0000 | 0.0024 | −0.0001 | 0.0000 |
| −0.240 | 2.37×10¹⁶ | 0.0407 | −0.0016 | 0.0000 | 0.0052 | −0.0001 | 0.0000 |
| −0.220 | 5.13×10¹⁶ | 0.0881 | −0.0034 | 0.0000 | 0.0113 | −0.0003 | 0.0000 |
| −0.200 | 1.11×10¹⁷ | 0.1910 | −0.0074 | −0.0001 | 0.0245 | −0.0007 | 0.0000 |
| −0.180 | 2.41×10¹⁷ | 0.4140 | −0.0161 | −0.0002 | 0.0532 | −0.0015 | 0.0001 |
| −0.160 | 5.22×10¹⁷ | 0.8969 | −0.0349 | −0.0004 | 0.1151 | −0.0031 | 0.0002 |
| −0.140 | 1.13×10¹⁸ | 1.9420 | −0.0755 | −0.0008 | 0.2492 | −0.0068 | 0.0004 |
| −0.120 | 2.45×10¹⁸ | 4.1997 | −0.1630 | −0.0017 | 0.5381 | −0.0147 | 0.0008 |
| −0.100 | 5.27×10¹⁸ | 9.0569 | −0.3504 | −0.0036 | 1.1573 | −0.0316 | 0.0016 |
| −0.080 | 1.13×10¹⁹ | 19.4188 | −0.7463 | −0.0079 | 2.4668 | −0.0673 | 0.0035 |
| −0.060 | 2.39×10¹⁹ | 41.1366 | −1.5592 | −0.0173 | 5.1605 | −0.1407 | 0.0072 |
| −0.040 | 4.95×10¹⁹ | 85.0869 | −3.1336 | −0.0383 | 10.4018 | −0.2836 | 0.0142 |
| −0.020 | 9.81×10¹⁹ | 168.5150 | −5.8624 | −0.0855 | 19.5803 | −0.5337 | 0.0259 |

Between those rows, the 1.0×10¹⁷ holes per cm³ of a net doping of 10¹⁷ have this σ/τ, in the same unit:

```
    0.171760    -0.006682    -0.000067
   -0.006682     0.022059    -0.000602
   -0.000067    -0.000602     0.000031
```

Dividing by ne²/mₑ = 0.2818, also in that unit, gives 1/m in 1/mₑ:

```
    0.60952    -0.02371    -0.00024
   -0.02371     0.07828    -0.00214
   -0.00024    -0.00214     0.00011
```

Its principal masses are 1.6 along [1 0 0], 13 along [0 1 0] and over 30 along [0 0 1]. The conductivity mass of grains side by side is their harmonic mean, 4.36 mₑ. The Fermi level lies 0.203 eV from the edge, inside the gap, where one parabolic band of free electrons would hold 9.85×10¹⁵ per cm³. The density-of-states mass is therefore (1.00×10¹⁷/9.85×10¹⁵)^(2/3) = 4.69 mₑ.

With four different tenths of the k-points left out of the fit, though never the two at the edges, the conductivity mass is 4.361, 4.355, 4.359 and 4.370. Its largest change, 0.0089 mₑ, is taken as the error from the sampling.

For electrons at 300 K, BoltzTraP2 returned these densities and conductivities, with σ/τ in 10¹⁶ S/(m s):

| Fermi level into the band (eV) | Electrons per cm³ | xx | xy | xz | yy | yz | zz |
| --- | --- | --- | --- | --- | --- | --- | --- |
| −0.243 | 1.32×10¹⁶ | 0.2105 | 0.0007 | −0.0003 | 0.0000 | 0.0000 | 0.0000 |
| −0.223 | 2.87×10¹⁶ | 0.4562 | 0.0015 | −0.0007 | 0.0001 | 0.0000 | 0.0001 |
| −0.203 | 6.22×10¹⁶ | 0.9888 | 0.0032 | −0.0016 | 0.0002 | 0.0000 | 0.0002 |
| −0.183 | 1.35×10¹⁷ | 2.1428 | 0.0070 | −0.0034 | 0.0004 | 0.0000 | 0.0004 |
| −0.163 | 2.92×10¹⁷ | 4.6420 | 0.0151 | −0.0074 | 0.0008 | 0.0000 | 0.0009 |
| −0.143 | 6.32×10¹⁷ | 10.0491 | 0.0327 | −0.0159 | 0.0017 | 0.0000 | 0.0020 |
| −0.123 | 1.37×10¹⁸ | 21.7216 | 0.0706 | −0.0345 | 0.0037 | −0.0001 | 0.0044 |
| −0.103 | 2.95×10¹⁸ | 46.8002 | 0.1521 | −0.0742 | 0.0080 | −0.0001 | 0.0093 |
| −0.083 | 6.31×10¹⁸ | 100.1390 | 0.3257 | −0.1589 | 0.0170 | −0.0003 | 0.0197 |
| −0.063 | 1.33×10¹⁹ | 211.2030 | 0.6879 | −0.3350 | 0.0351 | −0.0006 | 0.0405 |
| −0.043 | 2.73×10¹⁹ | 432.7820 | 1.4128 | −0.6862 | 0.0690 | −0.0013 | 0.0786 |
| −0.023 | 5.31×10¹⁹ | 840.7780 | 2.7555 | −1.3323 | 0.1245 | −0.0029 | 0.1381 |
| −0.003 | 9.51×10¹⁹ | 1498.8700 | 4.9399 | −2.3729 | 0.1969 | −0.0058 | 0.2079 |

Between those rows, the 1.0×10¹⁷ electrons per cm³ of a net doping of 10¹⁷ have this σ/τ, in the same unit:

```
    1.5888     0.0052    -0.0025
    0.0052     0.0003     0.0000
   -0.0025     0.0000     0.0003
```

Dividing by ne²/mₑ = 0.2818, also in that unit, gives 1/m in 1/mₑ:

```
    5.638     0.018    -0.009
    0.018     0.001     0.000
   -0.009     0.000     0.001
```

Its principal masses are 0.18 along [1 0 0], over 30 along [0 1 2] and over 30 along [0 1 0]. The conductivity mass of grains side by side is their harmonic mean, 0.532 mₑ. The Fermi level lies 0.191 eV from the edge, inside the gap, where one parabolic band of free electrons would hold 1.54×10¹⁶ per cm³. The density-of-states mass is therefore (1.00×10¹⁷/1.54×10¹⁶)^(2/3) = 3.48 mₑ.

With four different tenths of the k-points left out of the fit, though never the two at the edges, the conductivity mass is 0.5328, 0.5324, 0.5322 and 0.5329. Its largest change, 0.0010 mₑ, is taken as the error from the sampling. BoltzTraP2's four fits and sums, for both carriers, took 63 s on 4 CPUs (AMD EPYC).

Hotter carriers reach further from the edge, where a band is no longer a parabola and other valleys begin:

| Carriers | T (K) | Lightest | Middle | Heaviest | Conductivity mass | Density-of-states mass |
| --- | --- | --- | --- | --- | --- | --- |
| holes | 300 | 1.64 | 12.9 | over 30 | 4.36 | 4.69 |
| holes | 600 | 1.61 | 23.4 | over 30 | 4.52 | 3.72 |
| holes | 900 | 1.59 | over 30 | over 30 | 4.55 | 3.11 |
| electrons | 300 | 0.177 | over 30 | over 30 | 0.532 | 3.48 |
| electrons | 600 | 0.183 | over 30 | over 30 | 0.549 | 2.31 |
| electrons | 900 | 0.188 | over 30 | over 30 | 0.564 | 1.80 |

### The undoped crystal

A band holds carriers as N = 2(m kT/2πħ²)^(3/2) levels at its edge would, with m the density-of-states mass above. Heat then excites nᵢ = √(N_c N_v) exp(−E_g/2kT) of each kind. The gap is 0.716 + 1.637 = 2.353 eV, with the correction from the dielectric-dependent hybrid of r²SCAN, and is kept at its value for atoms at rest. Hybrids differ in how much exact exchange they mix in, and so in the gap. In the calculation of this polymorph's optics, HSE06 widens it by 1.194 − 0.702 = 0.492 eV. That would multiply nᵢ at 300 K by exp((1.637 − 0.492) eV/2kT), which is about 4.1×10⁹, and shows how uncertain nᵢ is.

| T (K) | N_c (per cm³) | N_v (per cm³) | E_g/2kT | nᵢ (per cm³) | Fermi level above the valence top (eV) |
| --- | --- | --- | --- | --- | --- |
| 300 | 1.63×10²⁰ | 2.55×10²⁰ | 45.52 | 3.47 | 1.183 |
| 600 | 2.50×10²⁰ | 5.09×10²⁰ | 22.76 | 4.66×10¹⁰ | 1.195 |
| 900 | 3.16×10²⁰ | 7.16×10²⁰ | 15.17 | 1.23×10¹⁴ | 1.208 |

### Limits

A mass's error bar is its largest change when a tenth of the k-points is left out of the fit. That covers the sampling alone, and not the functional or the model. Along [0 1 2] and [0 1 0] the electrons' mass is over 3, so their motion that way would be by hopping, and band transport's values along it aren't to be believed. Spin–orbit coupling is left out of S58, though heavy elements make up much of a band edge in the run that relaxed the cell, so that side's mass is uncertain. No Boltzmann mobility is given for holes. The holes' conductivity mass is over 3 electron masses, so they would go only about an atomic spacing between collisions, and band transport doesn't describe them. No Boltzmann mobility is given for electrons. It would need the static permittivity and the elastic constants of this cell from DFT. Whether the crystal can be doped is a question for its defects.

## Thermoelectric transport in CsPoF3 (S58)

The bands are VASP's, in r²SCAN, with a Hubbard U where the polymorph has one.

The values are those of state S58, which stands for the polymorph. The bands, and any rates of scattering, are those of the calculation of the carriers.

### From the bands alone

The Seebeck coefficient S is the mean entropy that a carrier takes with it, over its charge. It depends on how the time between collisions changes with energy, and not on its size, so with few carriers, all of one kind, the bands nearly settle it. Rigid bands are filled to each doping. Two simple models show how much it hangs on the scattering: one time for all carriers, and a rate in proportion to the density of states, as sound waves give. σ/τ is the conductivity for each second of that one time. A mean S is tr(σS)/tr σ, in which each direction counts by its conductivity, so off-diagonal terms can put it outside the three entries shown. The second model's rate can turn the sign of S, which is that model's doing and no prediction. Where heat excites about as many carriers as the doping gives, electrons and holes cancel in S, which then hangs on the gap and on the ratio of their times.

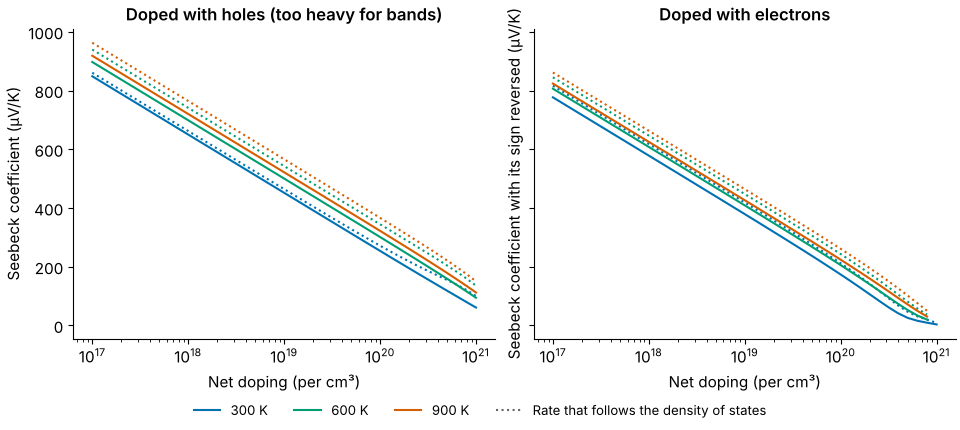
The Seebeck coefficient of CsPoF3 (S58) from its bands alone, for grains side by side. Solid lines give every carrier the same time between collisions, and dotted ones a rate of scattering in proportion to the density of states. Where the carriers are too heavy for bands, the values are only formal.

With holes, which are too heavy for band transport, so that these are formal values, BoltzTraP2's sums give the following, with S in μV/K:

| T (K) | Net doping per cm³ | Fermi level into the band (eV) | S xx | S yy | S zz | Mean S | Mean S in the second model | σ/τ (S/(m s)) |
| --- | --- | --- | --- | --- | --- | --- | --- | --- |
| 300 | 10¹⁷ | −0.203 | +857 | +789 | +743 | +848 | +861 | 6.46×10¹⁴ |
| 300 | 3×10¹⁷ | −0.174 | +762 | +694 | +649 | +754 | +766 | 1.94×10¹⁵ |
| 300 | 10¹⁸ | −0.143 | +659 | +591 | +545 | +650 | +662 | 6.46×10¹⁵ |
| 300 | 3×10¹⁸ | −0.115 | +564 | +496 | +450 | +555 | +568 | 1.94×10¹⁶ |
| 300 | 10¹⁹ | −0.083 | +460 | +392 | +346 | +452 | +464 | 6.45×10¹⁶ |
| 300 | 3×10¹⁹ | −0.054 | +366 | +296 | +251 | +357 | +371 | 1.93×10¹⁷ |
| 300 | 10²⁰ | −0.019 | +262 | +190 | +145 | +254 | +271 | 6.39×10¹⁷ |
| 300 | 3×10²⁰ | +0.019 | +168 | +87 | +44 | +161 | +189 | 1.88×10¹⁸ |
| 300 | 10²¹ | +0.098 | +64 | −30 | −77 | +61 | +100 | 6.03×10¹⁸ |
| 600 | 10¹⁷ | −0.441 | +903 | +819 | +787 | +897 | +939 | 6.23×10¹⁴ |
| 600 | 3×10¹⁷ | −0.384 | +808 | +725 | +693 | +802 | +845 | 1.87×10¹⁵ |
| 600 | 10¹⁸ | −0.322 | +705 | +621 | +589 | +699 | +741 | 6.23×10¹⁵ |
| 600 | 3×10¹⁸ | −0.265 | +610 | +526 | +494 | +604 | +646 | 1.87×10¹⁶ |
| 600 | 10¹⁹ | −0.203 | +506 | +422 | +390 | +500 | +543 | 6.23×10¹⁶ |
| 600 | 3×10¹⁹ | −0.145 | +411 | +327 | +295 | +405 | +448 | 1.87×10¹⁷ |
| 600 | 10²⁰ | −0.079 | +307 | +220 | +188 | +301 | +344 | 6.21×10¹⁷ |
| 600 | 3×10²⁰ | −0.011 | +210 | +119 | +85 | +205 | +250 | 1.85×10¹⁸ |
| 600 | 10²¹ | +0.104 | +97 | −7 | −50 | +94 | +135 | 6.16×10¹⁸ |
| 900 | 10¹⁷ | −0.688 | +923 | +835 | +808 | +918 | +963 | 6.19×10¹⁴ |
| 900 | 3×10¹⁷ | −0.603 | +828 | +741 | +714 | +824 | +868 | 1.86×10¹⁵ |
| 900 | 10¹⁸ | −0.510 | +724 | +637 | +610 | +720 | +764 | 6.19×10¹⁵ |
| 900 | 3×10¹⁸ | −0.424 | +630 | +542 | +515 | +625 | +670 | 1.86×10¹⁶ |
| 900 | 10¹⁹ | −0.331 | +526 | +438 | +411 | +522 | +566 | 6.19×10¹⁶ |
| 900 | 3×10¹⁹ | −0.244 | +431 | +343 | +316 | +427 | +471 | 1.86×10¹⁷ |
| 900 | 10²⁰ | −0.147 | +326 | +237 | +209 | +322 | +366 | 6.19×10¹⁷ |
| 900 | 3×10²⁰ | −0.049 | +229 | +136 | +107 | +225 | +269 | 1.85×10¹⁸ |
| 900 | 10²¹ | +0.102 | +114 | +9 | −27 | +112 | +150 | 6.19×10¹⁸ |

With four different tenths of the k-points left out of the fit, the mean S at 300 K and 10¹⁹ holes per cm³ is +451.8, +451.8, +451.7 and +452.0.

With electrons, BoltzTraP2's sums give the following, with S in μV/K:

| T (K) | Net doping per cm³ | Fermi level into the band (eV) | S xx | S yy | S zz | Mean S | Mean S in the second model | σ/τ (S/(m s)) |
| --- | --- | --- | --- | --- | --- | --- | --- | --- |
| 300 | 10¹⁷ | −0.191 | −777 | −709 | −693 | −777 | −816 | 5.30×10¹⁵ |
| 300 | 3×10¹⁷ | −0.163 | −682 | −615 | −598 | −682 | −721 | 1.59×10¹⁶ |
| 300 | 10¹⁸ | −0.132 | −578 | −511 | −494 | −578 | −618 | 5.30×10¹⁶ |
| 300 | 3×10¹⁸ | −0.103 | −483 | −416 | −399 | −483 | −523 | 1.59×10¹⁷ |
| 300 | 10¹⁹ | −0.071 | −379 | −312 | −294 | −379 | −418 | 5.29×10¹⁷ |
| 300 | 3×10¹⁹ | −0.041 | −283 | −215 | −197 | −283 | −322 | 1.59×10¹⁸ |
| 300 | 10²⁰ | −0.001 | −173 | −108 | −83 | −173 | −212 | 5.25×10¹⁸ |
| 300 | 3×10²⁰ | +0.063 | −66 | −26 | +22 | −66 | −98 | 1.53×10¹⁹ |
| 300 | 10²¹ | +0.496 | −3 | +19 | +16 | −3 | −9 | 4.19×10¹⁹ |
| 600 | 10¹⁷ | −0.405 | −806 | −762 | −725 | −806 | −845 | 5.13×10¹⁵ |
| 600 | 3×10¹⁷ | −0.348 | −711 | −668 | −631 | −712 | −750 | 1.54×10¹⁶ |
| 600 | 10¹⁸ | −0.285 | −608 | −564 | −527 | −608 | −646 | 5.13×10¹⁶ |
| 600 | 3×10¹⁸ | −0.228 | −513 | −469 | −432 | −513 | −552 | 1.54×10¹⁷ |
| 600 | 10¹⁹ | −0.165 | −409 | −365 | −328 | −409 | −447 | 5.12×10¹⁷ |
| 600 | 3×10¹⁹ | −0.105 | −313 | −271 | −231 | −313 | −351 | 1.53×10¹⁸ |
| 600 | 10²⁰ | −0.033 | −205 | −169 | −120 | −205 | −243 | 5.08×10¹⁸ |
| 600 | 3×10²⁰ | +0.064 | −101 | −93 | −13 | −101 | −135 | 1.48×10¹⁹ |
| 900 | 10¹⁷ | −0.625 | −823 | −804 | −746 | −824 | −861 | 4.99×10¹⁵ |
| 900 | 3×10¹⁷ | −0.540 | −729 | −709 | −651 | −729 | −767 | 1.50×10¹⁶ |
| 900 | 10¹⁸ | −0.446 | −625 | −606 | −547 | −625 | −663 | 4.99×10¹⁶ |
| 900 | 3×10¹⁸ | −0.361 | −530 | −511 | −452 | −530 | −568 | 1.50×10¹⁷ |
| 900 | 10¹⁹ | −0.266 | −426 | −408 | −348 | −426 | −464 | 4.99×10¹⁷ |
| 900 | 3×10¹⁹ | −0.178 | −331 | −314 | −252 | −331 | −368 | 1.49×10¹⁸ |
| 900 | 10²⁰ | −0.072 | −224 | −213 | −143 | −224 | −261 | 4.95×10¹⁸ |
| 900 | 3×10²⁰ | +0.058 | −121 | −132 | −39 | −121 | −155 | 1.45×10¹⁹ |

With four different tenths of the k-points left out of the fit, the mean S at 300 K and 10¹⁹ electrons per cm³ is −379.3, −379.2, −379.1 and −379.5.

### Limits

The error bar on a Seebeck coefficient from the bands alone is its largest change when a tenth of the k-points is left out of the fit. That covers the sampling alone, and not the functional or the model. Along [0 1 2] and [0 1 0] the electrons' mass is over 3, so their motion that way would be by hopping, and band transport's values along it aren't to be believed. Spin–orbit coupling is left out of S58, though heavy elements make up much of a band edge in the run that relaxed the cell, so that side's mass is uncertain. No power factor is given for holes. The holes' conductivity mass is over 3 electron masses, so they would go only about an atomic spacing between collisions, and band transport doesn't describe them. No power factor is given for electrons. It would need the static permittivity and the elastic constants of this cell from DFT. The holes are so heavy that they may hop, and the Seebeck coefficient of a band then doesn't apply. The bands are taken as rigid, and as they are at 0 K. Whether the crystal can be doped so far, or survives these temperatures, isn't decided here.
